# Simulated properties of YbUCr2Se6, polymorph F3

The nominal charges in YbUCr2Se6 are Yb +3, U +3, Cr +3 and Se -2. A structure search gave the polymorphs and their orderings their names. PET-MAD and PET-OMat are open learned potentials, and are named wherever they're used. Our DFT code, like VASP, is a plane-wave DFT code. These logs supplement a report on the compound, whose other calculations supply the inputs that aren't derived here.

F3-1, one ordering of polymorph F3, as partly relaxed in r²SCAN+rVV10 with no U, in fractional coordinates:
P21/m; a 10.845, b 3.877, c 11.104, α 90.0, β 108.3, γ 90.0
Yb 2e 0.825 0.750 0.494
U 2e 0.437 0.750 0.293
Cr 2e 0.053 0.750 0.153
Cr 2e 0.343 0.750 0.924
Se 2e 0.011 0.750 0.364
Se 2e 0.688 0.750 0.226
Se 2e 0.104 0.750 0.941
Se 2e 0.573 0.750 0.915
Se 2e 0.780 0.750 0.745
Se 2e 0.387 0.750 0.544
Yb has 7 Se at 2.76–2.98 Å; U has 8 Se at 2.92–3.03 Å; Cr has 6 Se at 2.51–2.66 Å.
By those neighbours, the Yb polyhedra share edges with one another and form chains; the U polyhedra share edges and faces with one another and form chains; the Cr polyhedra share corners and edges with one another and form sheets. All the bonds between cations and anions together form a three-dimensional network.

A calculation below may use another cell or other axes, or relax the structure again.

## Magnetism of YbUCr2Se6, polymorph F3

These runs look for the magnetic ground state. They fix a Hubbard U, try several fillings of the open shells, and go on to compare spin orders where there are any to compare.

Starting structure, polymorph F3 (state F3-9), whose run in r²SCAN+rVV10 took no ionic step
atoms  volume (Å³ an atom)
40     22.325

Our DFT code, linear response in r²SCAN+U, polymorph F3, in a first state, with U in = Cr 4.0 eV, U 4.0 eV, Yb 4.0 eV, cell repeated 1×1×1
Crystal: 40 atoms, lattice volume = 893.002 Å³
The response gave no U.

Mean energy of the shell's filled levels (eV), polymorph F3, and the U at which r²SCAN+U meets HSE06: U in + (HSE06 − at U in) / (at U in + 1 − at U in)
element  measured from                       HSE06   at U in  at U in + 1  U (eV)
Cr       the mean of the filled Se p levels  -0.356  -0.908   -1.253       2.4
U        the mean of the filled Se p levels  2.108   0.165    0.169        none
Yb       the mean of the filled Se p levels  -0.145  1.06     -0.128       5.01

Our DFT code, linear response in r²SCAN+U, polymorph F3, in the lowest state of an earlier search, with U in = Cr 2.4 eV, U 4.0 eV, Yb 5.01 eV, cell repeated 1×1×1
Crystal: 40 atoms, lattice volume = 893.002 Å³
Cr (atom 0 and its equivalents): n₀ = 4.6268, χ₀ = -0.3980 eV⁻¹, χ = -0.1529 eV⁻¹, U = 4.025 eV
Cr (atom 1 and its equivalents): n₀ = 4.6271, χ₀ = -0.3980 eV⁻¹, χ = -0.1537 eV⁻¹, U = 3.989 eV
Cr (atom 2 and its equivalents): n₀ = 4.6741, χ₀ = -0.3996 eV⁻¹, χ = -0.1517 eV⁻¹, U = 4.086 eV
Cr (atom 3 and its equivalents): n₀ = 4.6743, χ₀ = -0.3995 eV⁻¹, χ = -0.1517 eV⁻¹, U = 4.087 eV
Cr (atom 4 and its equivalents): n₀ = 4.6217, χ₀ = -0.3978 eV⁻¹, χ = -0.1535 eV⁻¹, U = 3.995 eV
Cr (atom 5 and its equivalents): n₀ = 4.6217, χ₀ = -0.3980 eV⁻¹, χ = -0.1535 eV⁻¹, U = 3.998 eV
Cr (atom 6 and its equivalents): n₀ = 4.6686, χ₀ = -0.3986 eV⁻¹, χ = -0.1515 eV⁻¹, U = 4.089 eV
Cr (atom 7 and its equivalents): n₀ = 4.6679, χ₀ = -0.3987 eV⁻¹, χ = -0.1516 eV⁻¹, U = 4.083 eV
Yb (atom 32 and its equivalents): n₀ = 13.1554, χ₀ = -1.4849 eV⁻¹, χ = -0.1629 eV⁻¹, U = 5.355 eV
Yb (atom 33 and its equivalents): n₀ = 13.1515, χ₀ = -1.4813 eV⁻¹, χ = -0.1618 eV⁻¹, U = 5.402 eV
Yb (atom 34 and its equivalents): n₀ = 13.9004, χ₀ = -0.5239 eV⁻¹, χ = -0.0661 eV⁻¹, U = 12.944 eV
Yb (atom 35 and its equivalents): n₀ = 13.9006, χ₀ = -0.5087 eV⁻¹, χ = -0.0662 eV⁻¹, U = 12.868 eV
U (atom 36 and its equivalents): n₀ = 2.5884, χ₀ = -0.3072 eV⁻¹, χ = -0.1718 eV⁻¹, U = 2.558 eV
U (atom 37 and its equivalents): n₀ = 2.5886, χ₀ = -0.3069 eV⁻¹, χ = -0.1727 eV⁻¹, U = 2.522 eV
U (atom 38 and its equivalents): n₀ = 3.1227, χ₀ = -0.1176 eV⁻¹, χ = -0.0840 eV⁻¹, U = 3.366 eV
U (atom 39 and its equivalents): n₀ = 3.1225, χ₀ = -0.1184 eV⁻¹, χ = -0.0850 eV⁻¹, U = 3.280 eV

Our DFT code, linear response in r²SCAN+U, polymorph F3, in the lowest state of an earlier search, with U in = Cr 4.04 eV, U 2.93 eV, Yb 5.01 eV, cell repeated 1×1×1
Crystal: 40 atoms, lattice volume = 893.002 Å³
Cr (atom 0 and its equivalents): n₀ = 4.6277, χ₀ = -0.3484 eV⁻¹, χ = -0.1402 eV⁻¹, U = 4.249 eV
Cr (atom 1 and its equivalents): n₀ = 4.6280, χ₀ = -0.3484 eV⁻¹, χ = -0.1394 eV⁻¹, U = 4.292 eV
Cr (atom 2 and its equivalents): n₀ = 4.6732, χ₀ = -0.3460 eV⁻¹, χ = -0.1383 eV⁻¹, U = 4.333 eV
Cr (atom 3 and its equivalents): n₀ = 4.6733, χ₀ = -0.3459 eV⁻¹, χ = -0.1377 eV⁻¹, U = 4.365 eV
Cr (atom 4 and its equivalents): n₀ = 4.6240, χ₀ = -0.3519 eV⁻¹, χ = -0.1405 eV⁻¹, U = 4.263 eV
Cr (atom 5 and its equivalents): n₀ = 4.6241, χ₀ = -0.3520 eV⁻¹, χ = -0.1409 eV⁻¹, U = 4.246 eV
Cr (atom 6 and its equivalents): n₀ = 4.6673, χ₀ = -0.3459 eV⁻¹, χ = -0.1388 eV⁻¹, U = 4.305 eV
Cr (atom 7 and its equivalents): n₀ = 4.6667, χ₀ = -0.3461 eV⁻¹, χ = -0.1384 eV⁻¹, U = 4.331 eV
Yb (atom 32 and its equivalents): n₀ = 13.1529, χ₀ = -1.4612 eV⁻¹, χ = -0.1672 eV⁻¹, U = 5.239 eV
Yb (atom 33 and its equivalents): n₀ = 13.1540, χ₀ = -1.4645 eV⁻¹, χ = -0.1653 eV⁻¹, U = 5.304 eV
Yb (atom 34 and its equivalents): n₀ = 13.8921, χ₀ = -0.3237 eV⁻¹, χ = -0.0691 eV⁻¹, U = 11.158 eV
Yb (atom 35 and its equivalents): n₀ = 13.8920, χ₀ = -0.3220 eV⁻¹, χ = -0.0693 eV⁻¹, U = 11.105 eV
U (atom 36 and its equivalents): n₀ = 2.6735, χ₀ = -0.3410 eV⁻¹, χ = -0.1826 eV⁻¹, U = 2.536 eV
U (atom 37 and its equivalents): n₀ = 2.6737, χ₀ = -0.3799 eV⁻¹, χ = -0.1868 eV⁻¹, U = 2.713 eV
U (atom 38 and its equivalents): n₀ = 3.1049, χ₀ = -0.2560 eV⁻¹, χ = -0.1229 eV⁻¹, U = 4.153 eV
U (atom 39 and its equivalents): n₀ = 3.1046, χ₀ = -0.2579 eV⁻¹, χ = -0.1229 eV⁻¹, U = 4.182 eV

Our DFT code, linear response in r²SCAN+U, polymorph F3, in the lowest state of the search below, with U in = Cr 4.3 eV, U 3.4 eV, Yb 8.2 eV, cell repeated 1×1×1
Crystal: 40 atoms, lattice volume = 893.002 Å³
Cr (atom 0 and its equivalents): n₀ = 4.6255, χ₀ = -0.3359 eV⁻¹, χ = -0.1425 eV⁻¹, U = 4.036 eV
Cr (atom 1 and its equivalents): n₀ = 4.6285, χ₀ = -0.3360 eV⁻¹, χ = -0.1423 eV⁻¹, U = 4.049 eV
Cr (atom 2 and its equivalents): n₀ = 4.6766, χ₀ = -0.3337 eV⁻¹, χ = -0.1396 eV⁻¹, U = 4.161 eV
Cr (atom 3 and its equivalents): n₀ = 4.6736, χ₀ = -0.3368 eV⁻¹, χ = -0.1401 eV⁻¹, U = 4.164 eV
Cr (atom 4 and its equivalents): n₀ = 4.6214, χ₀ = -0.3402 eV⁻¹, χ = -0.1435 eV⁻¹, U = 4.026 eV
Cr (atom 5 and its equivalents): n₀ = 4.6230, χ₀ = -0.3394 eV⁻¹, χ = -0.1433 eV⁻¹, U = 4.031 eV
Cr (atom 6 and its equivalents): n₀ = 4.6703, χ₀ = -0.3356 eV⁻¹, χ = -0.1406 eV⁻¹, U = 4.125 eV
Cr (atom 7 and its equivalents): n₀ = 4.6689, χ₀ = -0.3354 eV⁻¹, χ = -0.1405 eV⁻¹, U = 4.132 eV
Yb (atom 32 and its equivalents): n₀ = 12.9863, χ₀ = -0.0144 eV⁻¹, χ = -0.0145 eV⁻¹, U = -0.457 eV
Yb (atom 33 and its equivalents): n₀ = 13.9235, χ₀ = -0.0772 eV⁻¹, χ = -0.0418 eV⁻¹, U = 10.887 eV
Yb (atom 34 and its equivalents): n₀ = 13.9512, χ₀ = -0.0316 eV⁻¹, χ = -0.0232 eV⁻¹, U = 11.498 eV
Yb (atom 35 and its equivalents): n₀ = 13.9505, χ₀ = -0.0337 eV⁻¹, χ = -0.0245 eV⁻¹, U = 11.186 eV
U (atom 36 and its equivalents): n₀ = 2.6293, χ₀ = -0.3433 eV⁻¹, χ = -0.1820 eV⁻¹, U = 2.577 eV
U (atom 37 and its equivalents): n₀ = 2.6309, χ₀ = -0.3440 eV⁻¹, χ = -0.1816 eV⁻¹, U = 2.596 eV
U (atom 38 and its equivalents): n₀ = 3.0967, χ₀ = -0.3072 eV⁻¹, χ = -0.1299 eV⁻¹, U = 4.423 eV
U (atom 39 and its equivalents): n₀ = 3.0826, χ₀ = -0.3502 eV⁻¹, χ = -0.1395 eV⁻¹, U = 4.297 eV



Occupation-matrix control in r²SCAN+U, polymorph F3, Cr with 3 electrons: 12 of 12 starts converged, and the lowest 10 end within 1 meV an ion of each other
above lowest (eV an ion)  gap (eV)  moments (μB)
0.0000                    0.14      Cr |m| 3.45 to 3.50 Se |m| 0.09 to 0.38 Yb |m| 0.03 to 1.00 U |m| 1.94 to 2.65

Occupation-matrix control in r²SCAN+U, polymorph F3, Yb with 13 electrons on two of the cell's four Yb ions, over which the whole cell's energy is shared, while the others start as they last ended: 11 of 11 starts converged (its two orbital bases give 11 distinct high-spin fillings), and the lowest 10 are listed. Heights are counted from the state that the search began with, which lies below them all.

start                                                                                     above lowest (eV an ion)  gap (eV)  moments (μB)
↑ z3 xz2 yz2 z(x2-y2) xyz x(x2-3y2) y(3x2-y2), ↓ z3 yz2 z(x2-y2) xyz x(x2-3y2) y(3x2-y2)  0.2030                    0.00      Cr |m| 3.45 to 3.50 Se |m| 0.10 to 0.38 Yb |m| 0.04 to 1.00 U |m| 1.93 to 2.64
↑ z3 xz2 yz2 z(x2-y2) xyz x(x2-3y2) y(3x2-y2), ↓ z3 xz2 z(x2-y2) xyz x(x2-3y2) y(3x2-y2)  0.2037                    0.00      Cr |m| 3.45 to 3.50 Se |m| 0.10 to 0.38 Yb |m| 0.04 to 1.00 U |m| 1.93 to 2.64
↑ x3 y3 z3 x(y2-z2) y(z2-x2) z(x2-y2) xyz, ↓ x3 z3 x(y2-z2) y(z2-x2) z(x2-y2) xyz         0.2822                    0.00      Cr |m| 3.45 to 3.50 Se |m| 0.10 to 0.38 Yb |m| 0.04 to 1.00 U |m| 1.93 to 2.64
↑ z3 xz2 yz2 z(x2-y2) xyz x(x2-3y2) y(3x2-y2), ↓ z3 xz2 yz2 z(x2-y2) xyz x(x2-3y2)        0.3586                    0.00      Cr |m| 3.45 to 3.50 Se |m| 0.10 to 0.38 Yb |m| 0.04 to 1.00 U |m| 1.93 to 2.64
↑ x3 y3 z3 x(y2-z2) y(z2-x2) z(x2-y2) xyz, ↓ x3 y3 z3 x(y2-z2) y(z2-x2) xyz               0.4206                    0.00      Cr |m| 3.45 to 3.50 Se |m| 0.12 to 0.38 Yb |m| 0.05 to 0.07 U |m| 1.92 to 2.58
↑ z3 xz2 yz2 z(x2-y2) xyz x(x2-3y2) y(3x2-y2), ↓ z3 xz2 yz2 z(x2-y2) xyz y(3x2-y2)        0.4208                    0.00      Cr |m| 3.45 to 3.50 Se |m| 0.12 to 0.38 Yb |m| 0.05 to 0.07 U |m| 1.92 to 2.58
↑ x3 y3 z3 x(y2-z2) y(z2-x2) z(x2-y2) xyz, ↓ x3 y3 x(y2-z2) y(z2-x2) z(x2-y2) xyz         0.4214                    0.00      Cr |m| 3.45 to 3.50 Se |m| 0.12 to 0.38 Yb |m| 0.05 to 0.07 U |m| 1.92 to 2.58
↑ x3 y3 z3 x(y2-z2) y(z2-x2) z(x2-y2) xyz, ↓ x3 y3 z3 y(z2-x2) z(x2-y2) xyz               0.4215                    0.00      Cr |m| 3.45 to 3.50 Se |m| 0.12 to 0.38 Yb |m| 0.05 to 0.07 U |m| 1.92 to 2.58
↑ x3 y3 z3 x(y2-z2) y(z2-x2) z(x2-y2) xyz, ↓ x3 y3 z3 x(y2-z2) z(x2-y2) xyz               0.4215                    0.00      Cr |m| 3.45 to 3.50 Se |m| 0.12 to 0.38 Yb |m| 0.05 to 0.07 U |m| 1.92 to 2.58
↑ x3 y3 z3 x(y2-z2) y(z2-x2) z(x2-y2) xyz, ↓ y3 z3 x(y2-z2) y(z2-x2) z(x2-y2) xyz         0.4216                    0.00      Cr |m| 3.45 to 3.50 Se |m| 0.12 to 0.38 Yb |m| 0.05 to 0.07 U |m| 1.92 to 2.58

Occupation-matrix control in r²SCAN+U, polymorph F3, Yb with 14 electrons on two of the cell's four Yb ions, over which the whole cell's energy is shared, while the others start as they last ended: 2 of 2 starts converged (its two orbital bases give 1 distinct high-spin filling), and the lowest 2 are listed
start                                                                                 above lowest (eV an ion)  gap (eV)  moments (μB)
↑ x3 y3 z3 x(y2-z2) y(z2-x2) z(x2-y2) xyz, ↓ x3 y3 z3 x(y2-z2) y(z2-x2) z(x2-y2) xyz  0.0000                    0.14      Cr |m| 3.45 to 3.50 Se |m| 0.09 to 0.38 Yb |m| 0.03 to 1.00 U |m| 1.94 to 2.65
↑ x3 y3 z3 x(y2-z2) y(z2-x2) z(x2-y2) xyz, ↓ x3 y3 z3 x(y2-z2) y(z2-x2) z(x2-y2)      0.4262                    0.03      Cr |m| 3.48 to 3.61 Se |m| 0.06 to 0.37 Yb |m| 1.00 to 1.00 U |m| 1.96 to 2.68

Occupation-matrix control in r²SCAN+U, polymorph F3, U with 2 electrons on two of the cell's four U ions, over which the whole cell's energy is shared, while the others start as they last ended: 13 of 13 starts converged (its two orbital bases give 37 distinct high-spin fillings), and the lowest 10 are listed
start                             above lowest (eV an ion)  gap (eV)  moments (μB)
↑ z3 x(x2-3y2), ↓ none            0.0000                    0.14      Cr |m| 3.45 to 3.50 Se |m| 0.09 to 0.38 Yb |m| 0.03 to 1.00 U |m| 1.94 to 2.65
↑ z3 y(3x2-y2), ↓ none            0.0000                    0.14      Cr |m| 3.45 to 3.50 Se |m| 0.09 to 0.38 Yb |m| 0.03 to 1.00 U |m| 1.94 to 2.65
↑ xz2 z(x2-y2), ↓ none            0.0000                    0.14      Cr |m| 3.45 to 3.50 Se |m| 0.09 to 0.38 Yb |m| 0.03 to 1.00 U |m| 1.94 to 2.65
↑ x3 z(x2-y2), ↓ none             0.0363                    0.09      Cr |m| 3.45 to 3.50 Se |m| 0.09 to 0.38 Yb |m| 0.04 to 1.00 U |m| 1.96 to 2.65
↑ x3 z3, ↓ none                   0.0365                    0.07      Cr |m| 3.45 to 3.50 Se |m| 0.09 to 0.38 Yb |m| 0.04 to 1.00 U |m| 1.96 to 2.65
↑ y3 z3, ↓ none                   0.0470                    0.06      Cr |m| 3.45 to 3.50 Se |m| 0.09 to 0.38 Yb |m| 0.04 to 1.00 U |m| 1.96 to 2.65
↑ yz2 x(x2-3y2), ↓ none           0.0622                    0.16      Cr |m| 3.45 to 3.50 Se |m| 0.09 to 0.38 Yb |m| 0.04 to 1.00 U |m| 1.96 to 2.65
↑ z3 z(x2-y2), ↓ none             0.1294                    0.05      Cr |m| 3.45 to 3.50 Se |m| 0.08 to 0.38 Yb |m| 0.03 to 1.00 U |m| 1.95 to 2.65
↑ z3 x(y2-z2), ↓ none             0.1901                    0.00      Cr |m| 3.45 to 3.50 Se |m| 0.10 to 0.38 Yb |m| 0.04 to 0.99 U |m| 1.93 to 2.63
↑ z3 x(x2-3y2) y(3x2-y2), ↓ none  0.1907                    0.00      Cr |m| 3.45 to 3.50 Se |m| 0.10 to 0.38 Yb |m| 0.04 to 0.99 U |m| 1.93 to 2.63

Occupation-matrix control in r²SCAN+U, polymorph F3, U with 3 electrons on two of the cell's four U ions, over which the whole cell's energy is shared, while the others start as they last ended: 12 of 12 starts converged (its two orbital bases give 63 distinct high-spin fillings), and the lowest 10 are listed
start                              above lowest (eV an ion)  gap (eV)  moments (μB)
↑ x3 z3 xyz, ↓ none                0.0000                    0.14      Cr |m| 3.45 to 3.50 Se |m| 0.09 to 0.38 Yb |m| 0.03 to 1.00 U |m| 1.94 to 2.65
↑ z(x2-y2) xyz y(3x2-y2), ↓ none   0.0000                    0.14      Cr |m| 3.45 to 3.50 Se |m| 0.09 to 0.38 Yb |m| 0.03 to 1.00 U |m| 1.94 to 2.65
↑ z3 z(x2-y2) x(x2-3y2), ↓ none    0.0079                    0.14      Cr |m| 3.44 to 3.50 Se |m| 0.09 to 0.38 Yb |m| 0.04 to 1.00 U |m| 1.94 to 2.66
↑ xz2 z(x2-y2) y(3x2-y2), ↓ none   0.0083                    0.14      Cr |m| 3.44 to 3.50 Se |m| 0.08 to 0.38 Yb |m| 0.04 to 1.01 U |m| 1.94 to 2.66
↑ xz2 yz2 x(x2-3y2), ↓ none        0.0093                    0.10      Cr |m| 3.44 to 3.50 Se |m| 0.08 to 0.38 Yb |m| 0.04 to 1.00 U |m| 1.94 to 2.67
↑ yz2 z(x2-y2) x(x2-3y2), ↓ none   0.0827                    0.00      Cr |m| 3.45 to 3.50 Se |m| 0.09 to 0.39 Yb |m| 0.04 to 1.00 U |m| 1.95 to 2.68
↑ z3 yz2 x(x2-3y2), ↓ none         0.0836                    0.00      Cr |m| 3.45 to 3.50 Se |m| 0.09 to 0.39 Yb |m| 0.04 to 0.99 U |m| 1.95 to 2.68
↑ x3 x(y2-z2) y(z2-x2), ↓ none     0.3976                    0.00      Cr |m| 3.45 to 3.50 Se |m| 0.13 to 0.39 Yb |m| 0.05 to 0.07 U |m| 1.92 to 2.51
↑ x3 z3 y(z2-x2), ↓ none           0.4059                    0.00      Cr |m| 3.46 to 3.50 Se |m| 0.09 to 0.39 Yb |m| 0.04 to 0.05 U |m| 1.93 to 2.01
↑ yz2 x(x2-3y2) y(3x2-y2), ↓ none  0.4089                    0.00      Cr |m| 3.46 to 3.50 Se |m| 0.09 to 0.39 Yb |m| 0.04 to 0.05 U |m| 1.93 to 2.00

U-ramping in r²SCAN+U, polymorph F3
share of U  E (eV)         gap (eV)
0           -270208.23616  0.007
0.1         -270205.31555  0.004
0.2         -270202.86136  0.0
0.4         -270197.55832  0.0
0.6         -270192.64378  0.0
0.8         -270188.40134  0.261
1           -270184.55417  0.166

The routes to the ground state at that U, polymorph F3. Each is named for its start, which the run is free to leave. The fillings tried have the nominal charge's count of electrons, or one within an electron of it. Where none of them beat the state that the search began with, an element's lowest filling is that state's
route                          E (eV)         gap (eV)  moments (μB)
lowest of all                  -270184.6465   0.139     Cr +3.50,+3.50,+3.46,+3.46,+3.49,+3.49,+3.45,+3.45 Se |m| 0.09 to 0.38 Yb +1.00,+1.00,-0.03,-0.03 U +1.95,+1.94,+2.65,+2.65
each element's lowest filling  -270184.26206  0.0       Cr +3.50,+3.49,+3.46,+3.46,+3.49,+3.49,+3.45,+3.45 Se |m| 0.10 to 0.38 Yb -0.06,+0.99,-0.04,-0.04 U +1.94,+1.93,+2.62,+2.64
Our code's search              -270183.83478  0.0       Cr +3.50,+3.50,+3.46,+3.46,+3.49,+3.49,+3.46,+3.46 Se |m| 0.09 to 0.39 Yb -0.05,-0.05,-0.04,-0.04 U +1.93,+1.93,+2.01,+2.01
U-ramping                      -270184.55417  0.166     Cr +3.50,+3.50,+3.46,+3.46,+3.49,+3.49,+3.45,+3.45 Se |m| 0.04 to 0.38 Yb -1.01,-1.01,-0.03,-0.03 U -1.97,-1.97,+2.66,+2.66

Unlike fillings after relaxation of the cell and atoms in r²SCAN+U+D4, polymorph F3. The spin orders are calculated on filling 3
state      atoms  volume (Å³ an atom)  space group  E (eV)         gap (eV)  moments (μB)
filling 1  40     23.261               P-1          -270191.49656  0.154     Cr +3.54,+3.54,+3.52,+3.52,+3.54,+3.54,+3.52,+3.52 Se |m| 0.08 to 0.41 Yb +0.99,+0.99,-0.03,-0.03 U +1.95,+1.95,+2.72,+2.72
filling 2  40     23.258               P-1          -270191.48537  0.173     Cr +3.55,+3.55,+3.52,+3.52,+3.54,+3.54,+3.51,+3.51 Se |m| 0.08 to 0.41 Yb +0.99,+0.99,-0.03,-0.03 U +1.95,+1.95,+2.72,+2.72
filling 3  40     23.261               P-1          -270191.49661  0.156     Cr +3.54,+3.54,+3.52,+3.52,+3.54,+3.54,+3.52,+3.52 Se |m| 0.08 to 0.41 Yb +0.99,+0.99,-0.03,-0.03 U +1.95,+1.95,+2.72,+2.72

The primitive cell to which the supercells and wavevectors below refer, and its spins, polymorph F3
a =   7.9205  -0.0036  -0.0056  (Å; length 7.921)
b =   0.0087  10.9919  -0.0180  (Å; length 10.992)
c =   0.0006   3.6061  10.6813  (Å; length 11.274)
element  fractional position   moment (μB)
Cr       0.6247 0.5537 0.3470  +3.54
Cr       0.8768 0.4471 0.6529  +3.54
Cr       0.6244 0.8445 0.5760  +3.52
Cr       0.8771 0.1561 0.4240  +3.52
Cr       0.1273 0.5538 0.3461  +3.54
Cr       0.3742 0.4468 0.6537  +3.54
Cr       0.1276 0.8431 0.5761  +3.52
Cr       0.3739 0.1575 0.4239  +3.52
Yb       0.1258 0.3154 0.0106  +0.99
Yb       0.3755 0.6852 0.9893  +0.99
U        0.6224 0.3187 0.0051  +1.95
U        0.8790 0.6819 0.9948  +1.95
U        0.6242 0.9337 0.2111  +2.72
U        0.8773 0.0667 0.7889  +2.72

Collinear spin orders in r²SCAN+U, polymorph F3, with the occupation matrices held (which in tests changed such energies by up to about a third): the lowest 14 of 34, each against parallel spins in its own supercell (rows of the matrix on the primitive cell)
supercell    spins           above parallel (meV a primitive cell)  gap (eV)
100/010/001  uuuuuuuuuduuuu  1.637                                  0.18
100/010/001  uuuuuuuudduuuu  3.263                                  0.18
100/010/001  uuuuuuuuuuuduu  37.910                                 0.19
100/010/001  uuuuuuuuuddduu  77.002                                 0.19
100/010/001  uuuuuuuuuduudd  213.738                                0.12
100/010/001  uuuuuuuuuudddd  269.323                                0.13
100/010/001  uuuuuuuudddddd  271.408                                0.13
100/010/001  uudduudduuuudd  405.985                                0.46
100/010/001  uudduudduddddd  408.522                                0.45
100/010/001  uudduudddduudd  412.638                                0.46
100/010/001  uudduudduudduu  461.836                                0.47
100/010/001  uudduudddddduu  465.885                                0.46
100/010/001  udduudduudduud  583.718                                0.45
100/010/001  udduudduduuuuu  598.225                                0.44

The order that is called the lowest from here on, polymorph F3
uuuuuuuuuuuuuu in 100/010/001

Heisenberg fit, E = −Σ J s·s′ over pairs of unit spins within 7.0 Å, polymorph F3: 34 orders, rms energy 666.729 meV, rms miss of an order that is left out 47.948 meV
pair   distance (Å)  pairs a cell  J (meV)         error (meV)
Cr–Cr  3.82–3.99     16            24.782          1.003
Cr–Cr  4.60–4.71     12            14.430          0.961
Cr–Cr  6.13–6.17     8             -2.587          1.019
Cr–Cr  6.77–6.83     8             2.624           1.454
Cr–U   3.91–3.97     4             10.885          2.582
Cr–U   4.24–4.41     8             6.261           1.286
Cr–U   4.90–4.92     4             3.101           1.764
Cr–U   5.28–5.28     2             not determined
Cr–U   5.55–5.62     8             1.209           0.994
Cr–U   6.25–6.37     6             not determined
Cr–U   6.57–6.62     4             not determined
Cr–U   6.87–6.87     2             not determined
Cr–Yb  4.30–4.30     4             1.296           2.091
Cr–Yb  4.84–4.85     4             0.689           1.818
Cr–Yb  5.24–5.24     2             not determined
Cr–Yb  6.29–6.29     2             not determined
Cr–Yb  6.57–6.58     4             not determined
Cr–Yb  6.82–6.82     2             not determined
U–U    4.13–4.13     2             not determined
U–U    4.45–4.45     1             not determined
U–U    4.69–4.69     2             not determined
U–U    4.94–4.94     1             not determined
U–Yb   3.93–3.99     4             not determined
U–Yb   4.43–4.43     2             not determined
U–Yb   4.68–4.68     2             not determined
U–Yb   5.68–5.70     4             not determined
Yb–Yb  4.46–4.46     1             not determined

Our DFT code, HSE06, polymorph F3, the lowest order, run in supercell 100/010/001
Crystal: 40 atoms, lattice volume = 930.445 Å³
Magnetization: 34.0000 μB (341.0000 up, 307.0000 down)
Absolute magnetization: 44.8603 μB (∫|ρ↑−ρ↓|, with the PAW one-centre terms)
E sigma→0 (E₀):  -269892.154570 eV

Our DFT code, HSE06, polymorph F3, a rival (uuuuuuuuuduuuu in 100/010/001), run in supercell 100/010/001
Crystal: 40 atoms, lattice volume = 930.445 Å³
Magnetization: 32.0000 μB (340.0000 up, 308.0000 down)
Absolute magnetization: 44.8852 μB (∫|ρ↑−ρ↓|, with the PAW one-centre terms)
E sigma→0 (E₀):  -269892.152142 eV

Classical Monte Carlo on the fitted couplings, without anisotropy, polymorph F3. Those that aren't determined keep the damped fit's own values. The order parameter m is the root of the spins' share in their strongest wavevector, and the other columns are the largest cell's. χ is from the net moment's mean square with nothing subtracted, so in a cell with a net moment it grows with the cell
T (K)  m, 224 spins  m, 1344 spins  m, 4032 spins  C (k_B a spin)  χ (μB/T a spin)  net moment / saturation  wavevector
84.8   0.798         0.782          0.781          0.80            57.1             0.820                    0 0 0
113    0.754         0.735          0.728          0.85            37.4             0.764                    0 0 0
149    0.697         0.666          0.672          0.87            23.9             0.704                    0 0 0
185    0.647         0.601          0.609          0.79            15.8             0.635                    0 0 0
245    0.565         0.493          0.445          0.97            6.08             0.450                    0 0 0
303    0.499         0.393          0.335          1.07            2.18             0.295                    0 0 0
402    0.397         0.221          0.143          0.82            0.093            0.066                    0 0 0.167
534    0.380         0.178          0.109          0.41            0.0191           0.035                    0 0 0.167
660    0.384         0.172          0.103          0.21            0.00996          0.028                    0 0 0.333

Peaks in that Monte Carlo, polymorph F3
spins  peak of m's variance (K)  maximum of smoothed C (K)  its height (k_B a spin)
224    233.12                    13.5                       1.07
1344   199.47                    2 (the coldest run)        1.18
4032   268.83                    349                        1.19
peak of m's variance for 8 sets of couplings drawn from the fit's errors, each cooled through half as many temperatures, 224 spins (K): 245.37, 160.1, 171.11, 167.04, 163.72, 171.49, 160.26, 276.16
their standard deviation (K): 45.01
m at the lowest temperature (2 K), from the smallest cell to the largest: 0.991, 0.991, 0.991
the largest cell's strongest wavevector at the 50 temperatures below the peak: 0 0 0 at 50
its highest m there: 0.991

The lowest order after its own relaxation in r²SCAN+U+D4, polymorph F3
state         atoms  volume (Å³ an atom)  space group  E (eV)         gap (eV)  moments (μB)
lowest order  40     23.261               P-1          -270191.49661  0.156     Cr +3.54,+3.54,+3.52,+3.52,+3.54,+3.54,+3.52,+3.52 Se |m| 0.08 to 0.41 Yb +0.99,+0.99,-0.03,-0.03 U +1.95,+1.95,+2.72,+2.72



Our DFT code, the run with spin–orbit coupling, polymorph F3. Fully relativistic potentials give this energy a zero of its own.
r²SCAN+U gives a shell that isn't half full too little orbital moment, in an f shell by several times, so its orbital and total moments here are unreliable
Magnetization: |M| = 29.8439 μB,  M = (+29.8439, -0.0000, -0.0051) μB
E sigma→0 (E₀):  -269884.625006 eV
--- Hubbard shell moments (per corrected site; Tr N in electrons; μ in μ_B) ---
  shell 0 (Cr): Tr N=4.6148  μ_S=(+3.8861, +0.0002, -0.0004)  μ_L=(-0.0055, +0.0006, -0.0008)  μ=(+3.8806, +0.0008, -0.0012)
  shell 1 (Cr): Tr N=4.6147  μ_S=(+3.8869, -0.0003, -0.0005)  μ_L=(-0.0049, +0.0005, -0.0008)  μ=(+3.8820, +0.0002, -0.0013)
  shell 2 (Cr): Tr N=4.6521  μ_S=(+3.8930, -0.0001, -0.0010)  μ_L=(-0.0048, -0.0000, +0.0006)  μ=(+3.8882, -0.0002, -0.0005)
  shell 3 (Cr): Tr N=4.6504  μ_S=(+3.8906, -0.0001, +0.0003)  μ_L=(-0.0049, -0.0002, +0.0012)  μ=(+3.8856, -0.0003, +0.0015)
  shell 4 (Cr): Tr N=4.6120  μ_S=(+3.8880, -0.0004, +0.0008)  μ_L=(-0.0053, -0.0004, +0.0004)  μ=(+3.8827, -0.0008, +0.0012)
  (the other shells' lines are left out)

Our DFT code, high-frequency dielectric response in HSE06, polymorph F3
The run left the spins that it started with, so it sets no share of exact exchange, and the final method is HSE06+D4.

On the structure relaxed in HSE06+D4, polymorph F3 (40 atoms, P-1, 21.652 Å³ an atom). The gaps are between the points of a coarse k-mesh, and so are upper limits
method and order        E (eV)         gap (eV)  net moment (μB)  moments (μB)
HSE06+D4, lowest order  -269909.59312  0.715     34.0             Cr +3.09,+3.09,+3.02,+3.02,+3.08,+3.08,+3.03,+3.03 Se |m| 0.05 to 0.18 Yb +0.97,-0.95,-0.02,-0.01 U +1.94,+1.94,+2.62,+2.62
runs in which some moments turned over or changed size, to under a third, and which so ended in another state than they started in: the first row

The lowest order's own cell after that relaxation, and its moments over 0.3 μB, polymorph F3
a =   7.7167  -0.0057  -0.0089  (Å; length 7.717)
b =   0.0054  10.7344  -0.0098  (Å; length 10.734)
c =  -0.0050   3.5292  10.4522  (Å; length 11.032)
element  fractional position   moment (μB)
Cr       0.6247 0.5511 0.3487  +3.09
Cr       0.8767 0.4495 0.6512  +3.09
Cr       0.6248 0.8447 0.5761  +3.02
Cr       0.8767 0.1559 0.4238  +3.02
Cr       0.1269 0.5525 0.3475  +3.08
Cr       0.3745 0.4481 0.6524  +3.08
Cr       0.1274 0.8436 0.5747  +3.03
Cr       0.3741 0.1570 0.4253  +3.03
Yb       0.1249 0.3154 0.0105  +0.97
Yb       0.3765 0.6852 0.9894  +0.97
U        0.6230 0.3186 0.0050  +1.94
U        0.8784 0.6820 0.9950  +1.94
U        0.6243 0.9308 0.2157  +2.62
U        0.8771 0.0698 0.7842  +2.62

Our DFT code, HSE06+D4, polymorph F3: the lowest order once more, with slower mixing and whole bands filled, since none of the final hybrid runs ended in it. It is on the structure that r²SCAN+U+D4 relaxed, at 500 eV and on a 2×1×1 k-mesh
It didn't reach self-consistency.

### Limits

An order is the lowest only among the collinear ones that were tried, and on the one state of the open shells that they started from. Any temperature is for classical spins with fitted couplings. For an open f shell that isn't half filled, those leave out the shell's large anisotropy, and the temperature is no prediction.

## Thermal expansion and heat capacity of polymorph F3

The potential here is PET-OMat (pet-omat-s v1.0.0), an open one that learned PBE and covers these elements. It has no spin–orbit coupling, and no bar covers that. U is given a mass of 238.03, and the heat and damage of radioactive decay are left out.

A harmonic crystal doesn't expand. A real one does because its frequencies change with strain, so that straining it can lower the phonons' free energy at the cost of some elastic energy. Two routes are taken. The first expands to first order about the static structure, which gives every direction. The second finds the least of the free energy over several volumes, which also gives the bulk modulus against temperature, but it keeps the static shape of the cell at each volume. Neither includes the change of frequency that the phonons' own amplitudes bring.

Polymorph F3's values are those of ordering F3-1 (P2_1/m, 20 atoms) alone. It stands for 99% of the weight at 300 K, which is its own and that of any other orderings that weren't calculated and are assigned to it. It is periodic, so disorder among the sites isn't included.

### Polymorph F3

The ordering (P2_1/m, 20 atoms) was taken from DFT and relaxed again in PET-OMat, since phonons need a structure at rest in the forces that are used. Its volume went from 22.157 to 22.254 Å³ per atom, a change of 0.4%, and the furthest that an atom moved within the cell was 0.080 Å. The conventional cell is then a = 10.860, b = 3.873 and c = 11.152 Å, with α = 90.0°, β = 108.4° and γ = 90.0°.

The force constants come from moving each of the 20 atoms of the primitive cell by ±0.02 Å along three axes, in a supercell of 260 atoms whose shortest repeat is 18.3 Å. On a mesh of 18×6×6 wave vectors, which avoids Γ, the frequencies reach 7.25 THz and average 4.15 THz. The lowest is 0.24 THz, so none is imaginary.

The mesh's modes are spread as follows, per atom of the crystal. Each mode is divided among the elements by their shares of its kinetic energy.

| Frequency (THz) | All | Cr | Se | Yb | U |
| --- | --- | --- | --- | --- | --- |
| 0.00 to 0.24 | 0.0002 | 0.0000 | 0.0001 | 0.0000 | 0.0000 |
| 0.24 to 0.48 | 0.0023 | 0.0002 | 0.0011 | 0.0004 | 0.0006 |
| 0.48 to 0.73 | 0.0077 | 0.0007 | 0.0035 | 0.0014 | 0.0020 |
| 0.73 to 0.97 | 0.0140 | 0.0011 | 0.0061 | 0.0029 | 0.0040 |
| 0.97 to 1.21 | 0.0210 | 0.0016 | 0.0087 | 0.0043 | 0.0065 |
| 1.21 to 1.45 | 0.0431 | 0.0029 | 0.0167 | 0.0101 | 0.0134 |
| 1.45 to 1.69 | 0.0767 | 0.0038 | 0.0239 | 0.0152 | 0.0338 |
| 1.69 to 1.93 | 0.1292 | 0.0048 | 0.0318 | 0.0239 | 0.0686 |
| 1.93 to 2.18 | 0.1563 | 0.0111 | 0.0468 | 0.0539 | 0.0445 |
| 2.18 to 2.42 | 0.0915 | 0.0096 | 0.0323 | 0.0238 | 0.0259 |
| 2.42 to 2.66 | 0.1122 | 0.0130 | 0.0432 | 0.0260 | 0.0299 |
| 2.66 to 2.90 | 0.1060 | 0.0186 | 0.0561 | 0.0214 | 0.0099 |
| 2.90 to 3.14 | 0.1023 | 0.0191 | 0.0620 | 0.0136 | 0.0076 |
| 3.14 to 3.38 | 0.1082 | 0.0190 | 0.0739 | 0.0088 | 0.0065 |
| 3.38 to 3.63 | 0.1003 | 0.0118 | 0.0783 | 0.0055 | 0.0047 |
| 3.63 to 3.87 | 0.1719 | 0.0113 | 0.1425 | 0.0097 | 0.0083 |
| 3.87 to 4.11 | 0.1645 | 0.0113 | 0.1414 | 0.0065 | 0.0053 |
| 4.11 to 4.35 | 0.1600 | 0.0106 | 0.1390 | 0.0052 | 0.0052 |
| 4.35 to 4.59 | 0.1852 | 0.0102 | 0.1577 | 0.0103 | 0.0070 |
| 4.59 to 4.84 | 0.1827 | 0.0071 | 0.1574 | 0.0115 | 0.0068 |
| 4.84 to 5.08 | 0.1585 | 0.0055 | 0.1355 | 0.0127 | 0.0048 |
| 5.08 to 5.32 | 0.1818 | 0.0187 | 0.1448 | 0.0156 | 0.0027 |
| 5.32 to 5.56 | 0.1539 | 0.0302 | 0.1083 | 0.0141 | 0.0013 |
| 5.56 to 5.80 | 0.0684 | 0.0351 | 0.0311 | 0.0019 | 0.0002 |
| 5.80 to 6.04 | 0.1500 | 0.0968 | 0.0526 | 0.0004 | 0.0002 |
| 6.04 to 6.29 | 0.0451 | 0.0280 | 0.0169 | 0.0001 | 0.0000 |
| 6.29 to 6.53 | 0.0460 | 0.0311 | 0.0148 | 0.0001 | 0.0001 |
| 6.53 to 6.77 | 0.0758 | 0.0537 | 0.0219 | 0.0001 | 0.0000 |
| 6.77 to 7.01 | 0.1319 | 0.0956 | 0.0360 | 0.0002 | 0.0001 |
| 7.01 to 7.25 | 0.0534 | 0.0374 | 0.0157 | 0.0003 | 0.0000 |

#### Heat capacity and entropy

With x = hν/kT, a mode adds k·x²eˣ/(eˣ − 1)² to the heat capacity, k[x/(eˣ − 1) − ln(1 − e⁻ˣ)] to the entropy, and hν/2 + kT ln(1 − e⁻ˣ) to the free energy. These are averaged over the mesh, and given per atom. The mean square frequency is 19.71 THz², which corresponds to a Debye temperature of (h/k)·√(5⟨ν²⟩/3) = 275 K.

| T (K) | Free energy (meV) | Energy (meV) | Entropy (k) | Cv (k) | Cv (J/(g K)) |
| --- | --- | --- | --- | --- | --- |
| 0 | 25.75 | 25.75 | 0.0000 | 0.0000 | 0.0000 |
| 30 | 25.62 | 26.09 | 0.1791 | 0.4472 | 0.0376 |
| 40 | 25.40 | 26.61 | 0.3510 | 0.7672 | 0.0645 |
| 50 | 25.01 | 27.41 | 0.5570 | 1.0879 | 0.0915 |
| 75 | 23.20 | 30.50 | 1.1298 | 1.7381 | 0.1461 |
| 100 | 20.15 | 34.72 | 1.6910 | 2.1492 | 0.1807 |
| 125 | 15.95 | 39.65 | 2.1998 | 2.4011 | 0.2019 |
| 150 | 10.71 | 45.00 | 2.6527 | 2.5604 | 0.2153 |
| 200 | −2.42 | 56.47 | 3.4168 | 2.7380 | 0.2302 |
| 250 | −18.53 | 68.47 | 4.0384 | 2.8275 | 0.2377 |
| 300 | −37.08 | 80.78 | 4.5588 | 2.8784 | 0.2420 |
| 350 | −57.70 | 93.25 | 5.0051 | 2.9098 | 0.2446 |
| 400 | −80.13 | 105.84 | 5.3950 | 2.9305 | 0.2464 |
| 450 | −104.13 | 118.50 | 5.7411 | 2.9449 | 0.2476 |
| 500 | −129.55 | 131.21 | 6.0519 | 2.9552 | 0.2485 |
| 600 | −184.10 | 156.74 | 6.5920 | 2.9688 | 0.2496 |
| 700 | −242.93 | 182.36 | 7.0503 | 2.9770 | 0.2503 |
| 800 | −305.43 | 208.04 | 7.4482 | 2.9824 | 0.2508 |
| 900 | −371.16 | 233.75 | 7.7997 | 2.9860 | 0.2511 |
| 1000 | −439.75 | 259.50 | 8.1145 | 2.9887 | 0.2513 |

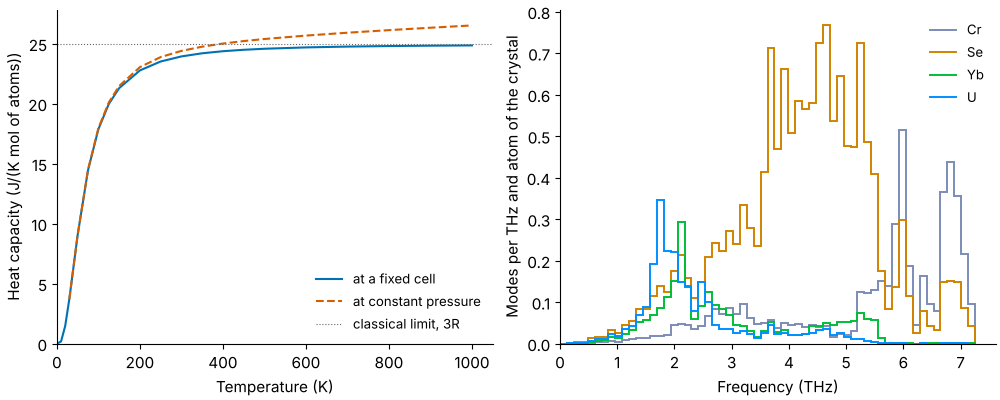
The lattice's heat capacity in F3 (left), and the density of the phonons from which it comes, divided among the elements by their shares of each mode's kinetic energy (right).

#### Stiffness

The cell was strained by ±0.6% in each of the six Voigt directions, with shears as engineering strains, and its atoms were relaxed each time. x, y and z are the Cartesian axes in which the conventional cell's unit vectors are a = (1.000, 0.000, −0.001), b = (0.000, 1.000, 0.000), c = (−0.315, 0.000, 0.949). Stresses are in GPa, and positive in tension.

| Strain | xx | yy | zz | yz | xz | xy | Energy (meV/atom) | Largest shift (Å) |
| --- | --- | --- | --- | --- | --- | --- | --- | --- |
| +xx | 0.665 | 0.204 | 0.270 | 0.000 | −0.018 | 0.000 | 0.280 | 0.007 |
| −xx | −0.707 | −0.210 | −0.272 | 0.000 | 0.019 | 0.000 | 0.292 | 0.008 |
| +yy | 0.202 | 0.610 | 0.246 | 0.000 | 0.020 | −0.001 | 0.256 | 0.008 |
| −yy | −0.211 | −0.628 | −0.252 | 0.000 | −0.025 | 0.000 | 0.260 | 0.008 |
| +zz | 0.265 | 0.245 | 0.666 | 0.000 | −0.026 | 0.000 | 0.279 | 0.007 |
| −zz | −0.276 | −0.252 | −0.685 | 0.000 | 0.027 | −0.001 | 0.285 | 0.008 |
| +yz | −0.001 | −0.003 | −0.002 | 0.220 | 0.000 | −0.025 | 0.092 | 0.011 |
| −yz | −0.001 | −0.002 | −0.001 | −0.220 | −0.001 | 0.024 | 0.092 | 0.010 |
| +xz | −0.022 | 0.022 | −0.028 | 0.000 | 0.210 | 0.000 | 0.088 | 0.005 |
| −xz | 0.011 | −0.022 | 0.025 | 0.000 | −0.202 | 0.000 | 0.085 | 0.006 |
| +xy | −0.002 | −0.002 | 0.002 | −0.024 | −0.002 | 0.126 | 0.053 | 0.019 |
| −xy | −0.002 | −0.001 | 0.002 | 0.024 | −0.002 | −0.127 | 0.053 | 0.019 |

Each column of the stiffness is the difference between two such stresses over 0.012. So C₁₁ = (0.665 − (−0.707))/0.012 = 114.3 GPa. Making the matrix symmetric and giving it the relaxed structure's symmetry changes no entry by more than 0.2 GPa.

| C (GPa) | xx | yy | zz | yz | xz | xy |
| --- | --- | --- | --- | --- | --- | --- |
| xx | 114.3 | 34.4 | 45.1 | 0.0 | −2.9 | 0.0 |
| yy | 34.4 | 103.1 | 41.5 | −0.1 | 3.8 | −0.1 |
| zz | 45.1 | 41.5 | 112.6 | 0.0 | −4.4 | 0.0 |
| yz | 0.0 | −0.1 | 0.0 | 36.7 | 0.1 | −4.0 |
| xz | −2.9 | 3.8 | −4.4 | 0.1 | 34.3 | 0.0 |
| xy | 0.0 | −0.1 | 0.0 | −4.0 | 0.0 | 21.1 |

Its least eigenvalue is 20.1 GPa, so it resists every strain. Its inverse is the compliance S, and one over the sum of S's upper left nine entries is the static bulk modulus under even pressure, 63.2 GPa.

#### Grüneisen parameters

The force constants were calculated again in each of the twelve strained cells. A mode with eigenvector e and angular frequency ω then has γᵢ = −⟨e|∂D/∂εᵢ|e⟩/(2ω²) = −∂ln ω/∂εᵢ, where D is the dynamical matrix, and its volume parameter is the mean of γ along x, y and z. The optical modes at Γ are these. Modes within 0.005 THz share their mean. No separate long-range electric term is added to the phonons, so the splitting of longitudinal from transverse optical modes is missing at Γ and rough near it.

| Mode | THz | Mostly | γ xx | γ yy | γ zz | γ volume |
| --- | --- | --- | --- | --- | --- | --- |
| 4 | 1.44 | Yb 64% | 0.89 | 0.80 | −1.68 | 0.00 |
| 5 | 1.50 | Se 45% | 2.46 | 1.78 | −0.77 | 1.16 |
| 6 | 1.71 | U 42% | 0.52 | 1.02 | 1.42 | 0.98 |
| 7 | 1.75 | U 71% | 1.34 | 1.32 | 0.15 | 0.94 |
| 8 | 1.76 | U 79% | 1.09 | 2.40 | 1.56 | 1.68 |
| 9 | 1.94 | Se 54% | 2.44 | 2.77 | 0.39 | 1.87 |
| 10 | 1.99 | Se 53% | 1.97 | 0.56 | 0.94 | 1.16 |
| 11 | 2.02 | Yb 42% | 2.34 | 0.31 | 0.12 | 0.93 |
| 12 | 2.11 | U 37% | 0.07 | 0.70 | 2.15 | 0.97 |
| 13 | 2.19 | Se 39% | 1.39 | 2.50 | 1.62 | 1.84 |
| 14 | 2.44 | Se 44% | 2.86 | 0.87 | 0.04 | 1.26 |
| 15 | 2.60 | Se 69% | 0.98 | 1.42 | 0.84 | 1.08 |
| 16 | 2.77 | Se 51% | 2.11 | 0.49 | −0.23 | 0.79 |
| 17 | 2.91 | Se 61% | 1.67 | 1.17 | −0.20 | 0.88 |
| 18 | 3.02 | Se 45% | 2.82 | 1.07 | 0.83 | 1.57 |
| 19 | 3.06 | Se 50% | 1.67 | 1.32 | 1.51 | 1.50 |
| 20 | 3.21 | Se 64% | 3.25 | 0.96 | 1.95 | 2.05 |
| 21 | 3.33 | Se 68% | 1.42 | 0.51 | 1.01 | 0.98 |
| 22 | 3.56 | Se 72% | 1.34 | 0.86 | 1.89 | 1.36 |
| 23 | 3.58 | Se 60% | 1.62 | 1.22 | 3.50 | 2.11 |
| 24 | 3.66 | Se 89% | 2.01 | 1.05 | 2.46 | 1.84 |
| 25 | 3.86 | Se 94% | 2.49 | 2.78 | 1.37 | 2.21 |
| 26 | 3.91 | Se 87% | 2.70 | 2.88 | 1.44 | 2.34 |
| 27 | 4.01 | Se 82% | 2.90 | 1.24 | 2.20 | 2.11 |
| 28 | 4.04 | Se 77% | 1.05 | 0.77 | 2.01 | 1.28 |
| 29 | 4.08 | Se 97% | 1.22 | 1.27 | 1.50 | 1.33 |
| 30 | 4.08 | Se 84% | 1.22 | 1.27 | 1.50 | 1.33 |
| 31 | 4.13 | Se 95% | 1.75 | 0.83 | 1.06 | 1.21 |
| 32 | 4.23 | Se 95% | 2.10 | 1.44 | 1.59 | 1.71 |
| 33 | 4.37 | Se 88% | 0.84 | 0.75 | 1.54 | 1.04 |
| 34 | 4.40 | Se 77% | 2.98 | 1.41 | 2.09 | 2.16 |
| 35 | 4.47 | Se 78% | 1.42 | 1.19 | 1.62 | 1.41 |
| 36 | 4.49 | Se 94% | 1.21 | 2.25 | 2.56 | 2.01 |
| 37 | 4.52 | Se 93% | 1.07 | 2.24 | 2.55 | 1.95 |
| 38 | 4.56 | Se 72% | 1.07 | 1.12 | 1.39 | 1.19 |
| 39 | 4.68 | Se 79% | 2.05 | 1.13 | 1.43 | 1.53 |
| 40 | 4.68 | Se 92% | 2.05 | 1.13 | 1.43 | 1.53 |
| 41 | 4.81 | Se 85% | 0.71 | 2.62 | 1.82 | 1.72 |
| 42 | 4.99 | Se 89% | 1.66 | 1.89 | 1.51 | 1.68 |
| 43 | 5.06 | Se 88% | 2.37 | 1.48 | 1.52 | 1.79 |
| 44 | 5.24 | Se 86% | 1.45 | 2.05 | 1.71 | 1.74 |
| 45 | 5.34 | Se 74% | 1.64 | 1.13 | 1.37 | 1.38 |
| 46 | 5.43 | Se 76% | 0.66 | 1.60 | 2.47 | 1.58 |
| 47 | 5.47 | Se 72% | 1.22 | 1.46 | 1.79 | 1.49 |
| 48 | 5.61 | Se 87% | 1.35 | 1.27 | 1.22 | 1.28 |
| 49 | 5.65 | Cr 65% | 2.35 | 3.01 | 1.04 | 2.13 |
| 50 | 5.80 | Cr 66% | 3.40 | 1.26 | 0.49 | 1.72 |
| 51 | 5.92 | Cr 66% | 2.09 | 2.66 | 0.68 | 1.81 |
| 52 | 6.05 | Cr 58% | 3.67 | 1.24 | 0.93 | 1.94 |
| 53 | 6.13 | Cr 63% | 4.17 | −0.08 | 0.53 | 1.54 |
| 54 | 6.30 | Cr 66% | 2.06 | 2.14 | 0.49 | 1.56 |
| 55 | 6.69 | Cr 67% | 1.11 | 2.78 | 1.98 | 1.96 |
| 56 | 6.72 | Cr 69% | 1.13 | 2.73 | 1.92 | 1.93 |
| 57 | 6.88 | Cr 76% | 1.71 | 0.50 | 2.96 | 1.72 |
| 58 | 6.96 | Cr 68% | 0.94 | 1.85 | 1.95 | 1.58 |
| 59 | 7.09 | Cr 68% | 0.83 | 2.05 | 1.42 | 1.43 |
| 60 | 7.13 | Cr 69% | 2.27 | 1.01 | 2.54 | 1.94 |

Over the whole mesh, with the branches numbered by frequency at each wave vector:

| Branch | Range (THz) | Mean γ | Its standard deviation | Heat capacity at 300 K (k) | Mostly |
| --- | --- | --- | --- | --- | --- |
| 1 | 0.24 to 1.74 | 0.98 | 0.28 | 0.996 | U 49% |
| 2 | 0.27 to 1.81 | 1.21 | 0.24 | 0.996 | U 50% |
| 3 | 0.44 to 1.93 | 1.04 | 0.35 | 0.995 | U 52% |
| 4 | 1.18 to 1.97 | 1.05 | 0.25 | 0.994 | U 43% |
| 5 | 1.35 to 2.11 | 0.96 | 0.22 | 0.993 | Yb 35% |
| 6 | 1.38 to 2.16 | 0.96 | 0.23 | 0.993 | U 32% |
| 7 | 1.57 to 2.18 | 0.95 | 0.20 | 0.992 | Yb 39% |
| 8 | 1.68 to 2.28 | 0.88 | 0.32 | 0.991 | Yb 36% |
| 9 | 1.83 to 2.50 | 0.76 | 0.43 | 0.990 | U 38% |
| 10 | 1.91 to 2.55 | 0.96 | 0.48 | 0.989 | Se 34% |
| 11 | 1.95 to 2.68 | 1.13 | 0.30 | 0.988 | Se 39% |
| 12 | 2.03 to 2.80 | 1.05 | 0.25 | 0.987 | Se 43% |
| 13 | 2.14 to 2.90 | 1.07 | 0.28 | 0.986 | Se 45% |
| 14 | 2.27 to 2.96 | 1.07 | 0.26 | 0.985 | Se 46% |
| 15 | 2.45 to 3.15 | 1.15 | 0.18 | 0.983 | Se 57% |
| 16 | 2.61 to 3.22 | 1.17 | 0.18 | 0.982 | Se 58% |
| 17 | 2.74 to 3.35 | 1.20 | 0.18 | 0.980 | Se 61% |
| 18 | 2.83 to 3.41 | 1.25 | 0.23 | 0.979 | Se 66% |
| 19 | 2.91 to 3.54 | 1.36 | 0.21 | 0.977 | Se 71% |
| 20 | 3.09 to 3.58 | 1.32 | 0.16 | 0.976 | Se 69% |
| 21 | 3.21 to 3.68 | 1.53 | 0.21 | 0.974 | Se 79% |
| 22 | 3.48 to 3.73 | 1.56 | 0.12 | 0.973 | Se 83% |
| 23 | 3.59 to 3.81 | 1.58 | 0.13 | 0.972 | Se 80% |
| 24 | 3.65 to 3.83 | 1.57 | 0.14 | 0.971 | Se 82% |
| 25 | 3.71 to 4.02 | 1.67 | 0.19 | 0.969 | Se 85% |
| 26 | 3.82 to 4.06 | 1.72 | 0.22 | 0.968 | Se 85% |
| 27 | 3.88 to 4.19 | 1.74 | 0.24 | 0.967 | Se 86% |
| 28 | 3.91 to 4.20 | 1.72 | 0.21 | 0.966 | Se 85% |
| 29 | 4.00 to 4.27 | 1.68 | 0.18 | 0.965 | Se 87% |
| 30 | 4.08 to 4.32 | 1.62 | 0.20 | 0.963 | Se 87% |
| 31 | 4.14 to 4.41 | 1.69 | 0.22 | 0.962 | Se 88% |
| 32 | 4.22 to 4.44 | 1.60 | 0.16 | 0.961 | Se 86% |
| 33 | 4.34 to 4.57 | 1.59 | 0.23 | 0.959 | Se 84% |
| 34 | 4.40 to 4.62 | 1.65 | 0.18 | 0.958 | Se 85% |
| 35 | 4.44 to 4.65 | 1.67 | 0.15 | 0.957 | Se 87% |
| 36 | 4.50 to 4.72 | 1.69 | 0.15 | 0.956 | Se 87% |
| 37 | 4.53 to 4.83 | 1.77 | 0.14 | 0.954 | Se 87% |
| 38 | 4.57 to 4.87 | 1.69 | 0.20 | 0.953 | Se 86% |
| 39 | 4.61 to 5.02 | 1.62 | 0.18 | 0.952 | Se 85% |
| 40 | 4.69 to 5.05 | 1.58 | 0.16 | 0.951 | Se 84% |
| 41 | 4.81 to 5.09 | 1.57 | 0.12 | 0.949 | Se 86% |
| 42 | 4.86 to 5.14 | 1.49 | 0.16 | 0.948 | Se 83% |
| 43 | 4.93 to 5.22 | 1.53 | 0.18 | 0.946 | Se 83% |
| 44 | 5.14 to 5.29 | 1.44 | 0.14 | 0.944 | Se 84% |
| 45 | 5.21 to 5.37 | 1.58 | 0.15 | 0.943 | Se 78% |
| 46 | 5.25 to 5.46 | 1.60 | 0.15 | 0.942 | Se 78% |
| 47 | 5.28 to 5.56 | 1.63 | 0.27 | 0.940 | Se 71% |
| 48 | 5.30 to 5.62 | 1.74 | 0.17 | 0.939 | Se 70% |
| 49 | 5.42 to 5.71 | 1.72 | 0.23 | 0.936 | Se 50% |
| 50 | 5.46 to 5.84 | 1.70 | 0.17 | 0.935 | Cr 48% |
| 51 | 5.79 to 5.95 | 1.82 | 0.10 | 0.929 | Cr 67% |
| 52 | 5.90 to 6.05 | 1.87 | 0.11 | 0.928 | Cr 65% |
| 53 | 5.96 to 6.15 | 1.84 | 0.15 | 0.926 | Cr 61% |
| 54 | 5.99 to 6.35 | 1.84 | 0.12 | 0.924 | Cr 63% |
| 55 | 6.36 to 6.72 | 1.90 | 0.11 | 0.913 | Cr 68% |
| 56 | 6.38 to 6.74 | 1.88 | 0.09 | 0.912 | Cr 70% |
| 57 | 6.73 to 6.87 | 1.91 | 0.07 | 0.907 | Cr 76% |
| 58 | 6.77 to 6.98 | 1.83 | 0.14 | 0.905 | Cr 70% |
| 59 | 6.88 to 7.09 | 1.77 | 0.14 | 0.903 | Cr 71% |
| 60 | 6.98 to 7.25 | 1.78 | 0.10 | 0.899 | Cr 71% |

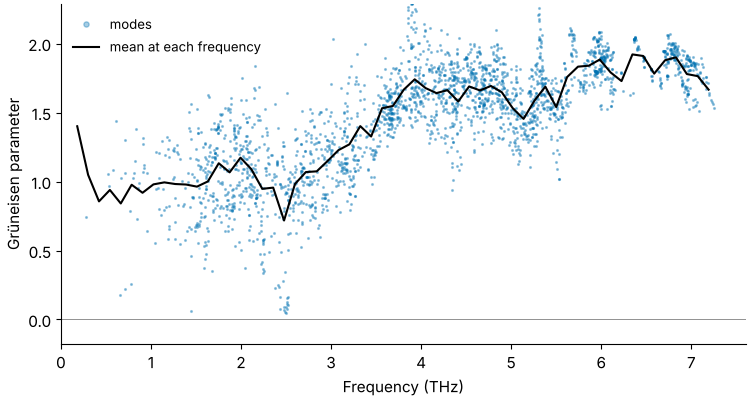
The volume Grüneisen parameters of 2,500 modes of F3 picked at random from the mesh, of which 5 lie outside the plot. A positive one softens as the crystal swells. Modes with a negative one hold 0.0% of the heat capacity at 300 K.

#### Expansion to first order

Warming at a fixed cell builds up a thermal pressure, positive in compression, whose slope with temperature is Σ c·γᵢ/V over the modes, where c is a mode's heat capacity. Letting the cell yield turns that into α = S·Σ c·γ/V. At 300 K, Cv = 2.8784 k per atom and V = 22.254 Å³ per atom, so Cv/V = 1.7857 MPa/K.

| Direction | γ, weighted by heat capacity | Thermal pressure's slope (MPa/K) | α (10⁻⁶/K) |
| --- | --- | --- | --- |
| xx | 1.624 | 2.900 | 17.37 |
| yy | 1.526 | 2.724 | 17.88 |
| zz | 1.275 | 2.277 | 6.72 |
| yz | −0.001 | −0.003 | −0.14 |
| xz | 0.014 | 0.025 | 1.10 |
| xy | −0.010 | −0.018 | −0.82 |

The first three add up to a volume coefficient of 42.0×10⁻⁶/K, and the shears are engineering strains. The tensor's principal values are 6.7, 17.2, 18.1×10⁻⁶/K. Zero-point motion alone swells the static cell by 0.47% in volume. The heat capacity at constant pressure adds T·V·α·C·α, which is 0.0553 k per atom at 300 K.

| T (K) | γ = αBV/Cv | α along a (10⁻⁶/K) | along b | along c | α volume | Volume over the static one (%) | Cp (J/(K mol of atoms)) |
| --- | --- | --- | --- | --- | --- | --- | --- |
| 30 | 1.161 | 2.35 | 2.70 | −0.03 | 5.10 | 0.471 | 3.719 |
| 40 | 1.245 | 4.24 | 4.58 | 0.49 | 9.38 | 0.478 | 6.382 |
| 50 | 1.308 | 6.19 | 6.51 | 1.23 | 13.97 | 0.490 | 9.054 |
| 75 | 1.396 | 10.21 | 10.56 | 3.16 | 23.82 | 0.538 | 14.489 |
| 100 | 1.434 | 12.79 | 13.18 | 4.59 | 30.27 | 0.606 | 17.950 |
| 125 | 1.454 | 14.37 | 14.79 | 5.53 | 34.27 | 0.687 | 20.092 |
| 150 | 1.465 | 15.37 | 15.82 | 6.15 | 36.83 | 0.776 | 21.466 |
| 200 | 1.476 | 16.48 | 16.97 | 6.86 | 39.69 | 0.968 | 23.039 |
| 250 | 1.482 | 17.05 | 17.55 | 7.23 | 41.14 | 1.171 | 23.878 |
| 300 | 1.485 | 17.37 | 17.88 | 7.45 | 41.96 | 1.379 | 24.392 |
| 350 | 1.487 | 17.56 | 18.08 | 7.58 | 42.47 | 1.590 | 24.743 |
| 400 | 1.488 | 17.69 | 18.21 | 7.67 | 42.81 | 1.803 | 25.004 |
| 450 | 1.489 | 17.78 | 18.31 | 7.73 | 43.04 | 2.018 | 25.210 |
| 500 | 1.489 | 17.85 | 18.37 | 7.77 | 43.21 | 2.234 | 25.383 |
| 600 | 1.490 | 17.93 | 18.46 | 7.83 | 43.43 | 2.667 | 25.668 |
| 700 | 1.490 | 17.98 | 18.52 | 7.86 | 43.56 | 3.102 | 25.908 |
| 800 | 1.491 | 18.02 | 18.55 | 7.89 | 43.65 | 3.538 | 26.123 |
| 900 | 1.491 | 18.04 | 18.57 | 7.90 | 43.71 | 3.975 | 26.323 |
| 1000 | 1.491 | 18.06 | 18.59 | 7.91 | 43.75 | 4.412 | 26.515 |

Under 30 K the mesh is too coarse for the few modes that count.

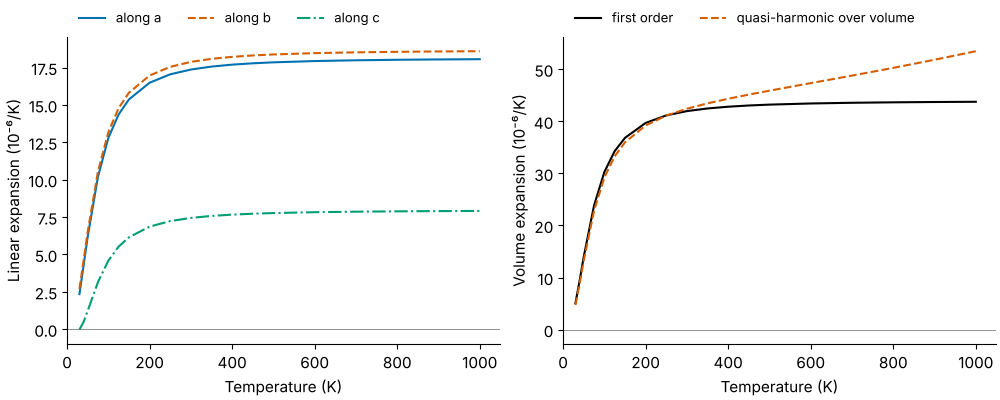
The coefficients of thermal expansion of F3, along the conventional cell's axes to first order (left) and of its volume (right). The quasi-harmonic curve ends where its least free energy leaves the volumes in the fit, or at 1,000 K.

#### The quasi-harmonic approximation over volume

At each of these volumes the cell's shape and the atoms were relaxed in the static potential, and the phonons were calculated again. Energies are in meV per atom, the static one being measured from the static minimum.

| Change (%) | Volume (Å³/atom) | Static energy | Static pressure (GPa) | Lowest mode (THz) | Mean (THz) | Phonons' free energy at 0 K | 300 K | 600 K | 900 K | In the fit |
| --- | --- | --- | --- | --- | --- | --- | --- | --- | --- | --- |
| 0.0 | 22.254 | 0.00 | 0.000 | 0.24 | 4.150 | 25.75 | −37.08 | −184.10 | −371.16 | yes |
| 1.0 | 22.477 | 0.43 | −0.618 | 0.24 | 4.087 | 25.35 | −38.24 | −186.35 | −374.52 | yes |
| 2.0 | 22.700 | 1.71 | −1.212 | 0.24 | 4.028 | 24.99 | −39.33 | −188.46 | −377.66 | yes |
| 3.5 | 23.033 | 5.12 | −2.061 | 0.23 | 3.944 | 24.47 | −40.91 | −191.52 | −382.23 | yes |
| 5.0 | 23.367 | 10.25 | −2.848 | 0.23 | 3.854 | 23.91 | −42.69 | −194.98 | −387.39 | yes |
| 7.0 | 23.812 | 19.49 | −3.783 | 0.22 | 3.731 | 23.15 | −45.29 | −200.04 | −394.95 | yes |
| 9.5 | 24.369 | 34.42 | −4.798 | 0.21 | 3.599 | 22.33 | −48.19 | −205.72 | −403.42 | yes |

The scan's 2 volumes below the static one aren't shown, and the fit uses 2 of them.

The static energy is fitted by a third-order Birch–Murnaghan curve, which gives the calculated pressures within 0.03 GPa, and the phonons' free energy by a parabola, which misses it at 300 K by at most 0.140 meV per atom. Their sum F is least at the equilibrium volume. There B = V·∂²F/∂V², α = (∂s/∂V)/B with s the entropy, and Cp = Cv + T·V·B·α².

| T (K) | Volume (Å³/atom) | B (GPa) | α volume (10⁻⁶/K) | The same to first order | Cp (J/(K mol of atoms)) |
| --- | --- | --- | --- | --- | --- |
| 0 | 22.3532 | 63.7 | 0.0 | 0.0 | 0.000 |
| 50 | 22.3577 | 63.5 | 13.2 | 14.0 | 9.122 |
| 75 | 22.3679 | 63.3 | 22.8 | 23.8 | 14.572 |
| 100 | 22.3826 | 63.0 | 29.2 | 30.3 | 18.026 |
| 125 | 22.4006 | 62.7 | 33.3 | 34.3 | 20.158 |
| 150 | 22.4198 | 62.4 | 36.0 | 36.8 | 21.520 |
| 200 | 22.4620 | 61.7 | 39.2 | 39.7 | 23.077 |
| 250 | 22.5074 | 61.1 | 41.1 | 41.1 | 23.905 |
| 300 | 22.5541 | 60.4 | 42.4 | 42.0 | 24.415 |
| 350 | 22.6027 | 59.8 | 43.5 | 42.5 | 24.766 |
| 400 | 22.6526 | 59.1 | 44.3 | 42.8 | 25.030 |
| 450 | 22.7032 | 58.5 | 45.1 | 43.0 | 25.245 |
| 500 | 22.7550 | 57.8 | 45.9 | 43.2 | 25.430 |
| 600 | 22.8612 | 56.5 | 47.3 | 43.4 | 25.750 |
| 700 | 22.9713 | 55.1 | 48.8 | 43.6 | 26.040 |
| 800 | 23.0852 | 53.7 | 50.3 | 43.7 | 26.323 |
| 900 | 23.2035 | 52.3 | 51.8 | 43.7 | 26.610 |
| 1000 | 23.3257 | 50.9 | 53.5 | 43.8 | 26.908 |

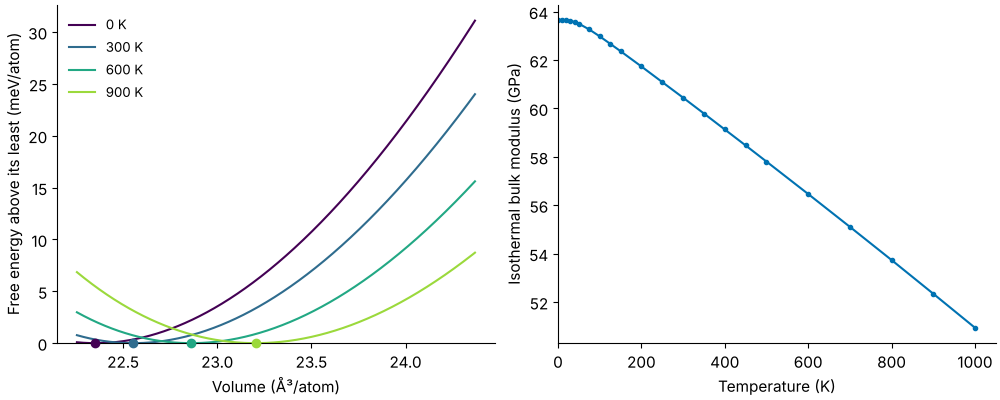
The fitted quasi-harmonic free energy of F3 against volume, each curve measured from its own lowest value, with a dot on each minimum that lies inside the range (left). The bulk modulus is the curvature at the minimum (right). Volumes below the static one aren't shown.

#### Error bars

The first-order calculation was repeated with a supercell of 140 atoms, a mesh of 14×6×4 and strains of ±1.0%. Its lowest mode is 0.28 THz. At 300 K the two runs give the following.

| Run | α along a (10⁻⁶/K) | along b | along c | α volume | γ = αBV/Cv | Static B (GPa) | Cp (J/(K mol of atoms)) | Entropy (J/(K mol of atoms)) |
| --- | --- | --- | --- | --- | --- | --- | --- | --- |
| Main | 17.37 | 17.88 | 7.45 | 41.96 | 1.48 | 63.19 | 24.39 | 37.90 |
| Repeated | 13.79 | 17.08 | 9.64 | 41.13 | 1.46 | 63.25 | 24.36 | 37.91 |

The fit over volume was repeated without an outer volume.

| Fit | B (GPa) | α volume (10⁻⁶/K) |
| --- | --- | --- |
| All volumes | 60.44 | 42.42 |
| Without the smallest | 60.41 | 41.33 |
| Without the largest | 60.27 | 42.56 |

| Value | Source | Arithmetic | Change |
| --- | --- | --- | --- |
| Volume expansion, first order (10⁻⁶/K) | supercell, mesh and strain | 41.13 − 41.96 | −0.83 |
| Volume expansion, first order (10⁻⁶/K) | the two theories | 42.42 − 41.96 | 0.46 |
| Volume expansion, quasi-harmonic over volume (10⁻⁶/K) | the two theories | 41.96 − 42.42 | −0.46 |
| Volume expansion, quasi-harmonic over volume (10⁻⁶/K) | the fit's range | 41.33 − 42.42 | −1.09 |
| Grüneisen parameter, αBV/Cv | supercell, mesh and strain | 1.46 − 1.48 | −0.02 |
| Grüneisen parameter, αBV/Cv | the two theories | 0.46 × 0.0354, which is BV/Cv in 10⁶ K | 0.02 |
| Cp (J/(K mol of atoms)) | supercell, mesh and strain | 24.36 − 24.39 | −0.03 |
| Cp (J/(K mol of atoms)) | the expansion's bar | 2 × 0.95/41.96 × 0.46, which is Cp − Cv | 0.02 |
| Vibrational entropy (J/(K mol of atoms)) | supercell, mesh and strain | 37.91 − 37.90 | 0.01 |
| Static bulk modulus (GPa) | supercell, mesh and strain | 63.25 − 63.19 | 0.06 |
| Bulk modulus, quasi-harmonic over volume (GPa) | the fit's range | 60.27 − 60.44 | −0.17 |

A value's bar is the root of the sum of the squares of its changes, and at least one in the last place that is printed.

### The polymorph's values

| At 300 K | Value | Error bar | The bar covers |
| --- | --- | --- | --- |
| Volume expansion, first order (10⁻⁶/K) | 42.0 | ±0.9 | supercell, mesh and strain; the two theories |
| Volume expansion, quasi-harmonic over volume (10⁻⁶/K) | 42.4 | ±1.2 | the two theories; the fit's range |
| Grüneisen parameter, αBV/Cv | 1.48 | ±0.03 | supercell, mesh and strain; the two theories |
| Cp (J/(K mol of atoms)) | 24.39 | ±0.04 | supercell, mesh and strain; the expansion's bar |
| Vibrational entropy (J/(K mol of atoms)) | 37.90 | ±0.01 | supercell, mesh and strain |
| Static bulk modulus (GPa) | 63.2 | ±0.1 | supercell, mesh and strain |
| Bulk modulus, quasi-harmonic over volume (GPa) | 60.4 | ±0.2 | the fit's range |
| Cp (J/(g K)) | 0.247 | ±0.001 | supercell, mesh and strain; the expansion's bar |
| Debye temperature of the hot limit, from the mean square frequency (K) | 275 | not calculated | nothing |

The linear expansion of F3 at 300 K, to first order and in 10⁻⁶/K, is:

| Run | Along a | Along b | Along c | Least principal value | Middle | Greatest |
| --- | --- | --- | --- | --- | --- | --- |
| Main | 17.4 | 17.9 | 7.4 | 6.7 | 17.2 | 18.1 |
| Repeated with other settings | 13.8 | 17.1 | 9.6 | 9.6 | 14.4 | 17.1 |

No bar covers anharmonicity beyond the quasi-harmonic level or the functional's error. As relaxed in the potential, F3 has only the symmetry P1 within the tolerance used, so tensors' entries that DFT's P2_1/m forbids, and small differences between its equal sites, shouldn't be trusted. This potential isn't exactly invariant under rotation, so that need not be a real distortion. The potential has no spins, so magnetic order, its heat capacity and its coupling to the lattice are left out. No separate long-range electric term is added to the phonons, so the splitting of longitudinal from transverse optical modes is missing at Γ and rough near it. Values above room temperature assume that the phase survives. The electrons' heat capacity is left out.

## Thermal conductivity of the lattice of polymorph F3

The potential here is PET-OMat (pet-omat-s v1.0.0), an open one that learned PBE and covers these elements. It has no spin–orbit coupling, and no bar covers that. U is given a mass of 238.03, and the heat and damage of radioactive decay are left out.

Phonons carry heat in two ways. Each mode travels as a particle until it is scattered, which gives κ = Σ c·v·v·τ/V from its heat capacity c, group velocity v and lifetime τ. Where branches lie closer together than their widths, heat also passes between them like a wave. That second part, the coherence, comes from the terms of the Green–Kubo formula that join two different branches at one wave vector, each weighted by a Lorentzian of their difference in frequency with the sum of their widths. It is negligible in simple crystals, but its share grows with temperature, and it can dominate in large or soft cells. Both need the modes' widths, and so the cubic part of the energy.

Polymorph F3's values are those of ordering F3-1 (P2_1/m, 20 atoms) alone. It stands for 99% of the weight at 300 K, which is its own and that of any other orderings that weren't calculated and are assigned to it. It is periodic, so disorder among the sites isn't included.

### Polymorph F3

The structure (20 atoms in the primitive cell) is at rest in the potential, and its harmonic constants come from a supercell of 260 atoms.

#### How anharmonic it is

Six supercells were drawn at each temperature from the harmonic phonons' own distribution of displacements, with zero-point motion and without modes under 0.3 THz. The measure is the rms of the force that the harmonic constants miss, over the rms of the whole force. Perturbation theory is taken here to be rough where that passes 0.4.

| T (K) | All atoms | Cr | Se | Yb | U |
| --- | --- | --- | --- | --- | --- |
| 100 | 0.156 | 0.172 | 0.154 | 0.128 | 0.151 |
| 300 | 0.238 | 0.260 | 0.226 | 0.248 | 0.241 |
| 600 | 0.324 | 0.355 | 0.311 | 0.299 | 0.345 |

#### Third-order force constants

Each atom of the primitive cell was moved by ±0.03 Å along each axis, together with each atom within 6.18 Å of it, in a supercell of 100 atoms. That took 31,968 supercells. From the force F on a third atom, Φ = −[F(+,+) − F(+,−) − F(−,+) + F(−,−)]/(4h²), where h is the step. The constants were kept for the 21,500 ordered sets of three atoms, the first in the primitive cell, that all lie within that range of one another. They should not depend on the order of the three, and averaging over the orders changed them by 4.61%. They should also sum to zero over any one atom, since moving the whole crystal costs nothing. The cut-off breaks that rule slightly, and restoring it changed them by 3.20%.

#### Widths

A mode decays into two others, or merges with one, at a rate given by the golden rule, and its width is that rate over 2π. The sum runs over a mesh of 325 wave vectors, of which 163 are distinct, with tetrahedra for the conservation of energy. Natural isotopes add a width that doesn't depend on temperature. Widths here are full widths in THz, and a lifetime is τ = 1/(2π × width). These are the optical modes at Γ. The rule fails for a mode that is wider than its frequency, and overstates the isotopes' width in a flat branch. No separate long-range electric term is added to the phonons, so the splitting of longitudinal from transverse optical modes is missing at Γ and rough near it.

| Mode | THz | Width at 100 K | 300 K | 600 K | From isotopes | Lifetime at 300 K (ps) |
| --- | --- | --- | --- | --- | --- | --- |
| 4 | 1.44 | 0.0049 | 0.0178 | 0.0363 | 0.0001 | 8.89 |
| 5 | 1.50 | 0.0055 | 0.0201 | 0.0410 | 0.0001 | 7.88 |
| 6 | 1.71 | 0.0061 | 0.0227 | 0.0465 | 0.0001 | 6.97 |
| 7 | 1.75 | 0.0056 | 0.0209 | 0.0426 | 0.0001 | 7.60 |
| 8 | 1.76 | 0.0055 | 0.0204 | 0.0418 | 0.0000 | 7.77 |
| 9 | 1.94 | 0.0109 | 0.0421 | 0.0863 | 0.0003 | 3.76 |
| 10 | 1.99 | 0.0078 | 0.0281 | 0.0574 | 0.0003 | 5.60 |
| 11 | 2.02 | 0.0073 | 0.0265 | 0.0541 | 0.0004 | 5.92 |
| 12 | 2.11 | 0.0099 | 0.0344 | 0.0699 | 0.0003 | 4.58 |
| 13 | 2.19 | 0.0085 | 0.0316 | 0.0646 | 0.0003 | 4.99 |
| 14 | 2.44 | 0.0109 | 0.0393 | 0.0802 | 0.0003 | 4.02 |
| 15 | 2.60 | 0.0086 | 0.0334 | 0.0687 | 0.0010 | 4.62 |
| 16 | 2.77 | 0.0096 | 0.0337 | 0.0684 | 0.0010 | 4.59 |
| 17 | 2.91 | 0.0070 | 0.0258 | 0.0526 | 0.0017 | 5.81 |
| 18 | 3.02 | 0.0124 | 0.0427 | 0.0866 | 0.0008 | 3.66 |
| 19 | 3.06 | 0.0146 | 0.0498 | 0.1009 | 0.0008 | 3.14 |
| 20 | 3.21 | 0.0138 | 0.0512 | 0.1046 | 0.0016 | 3.02 |
| 21 | 3.33 | 0.0141 | 0.0527 | 0.1079 | 0.0019 | 2.91 |
| 22 | 3.56 | 0.0166 | 0.0520 | 0.1045 | 0.0047 | 2.81 |
| 23 | 3.58 | 0.0189 | 0.0618 | 0.1247 | 0.0012 | 2.53 |
| 24 | 3.66 | 0.0149 | 0.0464 | 0.0932 | 0.0099 | 2.83 |
| 25 | 3.86 | 0.0212 | 0.0673 | 0.1354 | 0.0092 | 2.08 |
| 26 | 3.91 | 0.0176 | 0.0564 | 0.1137 | 0.0172 | 2.16 |
| 27 | 4.01 | 0.0146 | 0.0464 | 0.0935 | 0.0032 | 3.20 |
| 28 | 4.04 | 0.0180 | 0.0562 | 0.1130 | 0.0037 | 2.66 |
| 29 | 4.08 | 0.0135 | 0.0404 | 0.0808 | 0.0038 | 3.60 |
| 30 | 4.08 | 0.0100 | 0.0310 | 0.0622 | 0.0029 | 4.70 |
| 31 | 4.13 | 0.0116 | 0.0346 | 0.0692 | 0.0074 | 3.79 |
| 32 | 4.23 | 0.0136 | 0.0413 | 0.0828 | 0.0046 | 3.47 |
| 33 | 4.37 | 0.0096 | 0.0279 | 0.0557 | 0.0093 | 4.28 |
| 34 | 4.40 | 0.0129 | 0.0391 | 0.0783 | 0.0080 | 3.38 |
| 35 | 4.47 | 0.0179 | 0.0521 | 0.1040 | 0.0041 | 2.83 |
| 36 | 4.49 | 0.0201 | 0.0619 | 0.1242 | 0.0219 | 1.90 |
| 37 | 4.52 | 0.0198 | 0.0613 | 0.1231 | 0.0176 | 2.02 |
| 38 | 4.56 | 0.0072 | 0.0207 | 0.0413 | 0.0047 | 6.25 |
| 39 | 4.68 | 0.0094 | 0.0267 | 0.0531 | 0.0091 | 4.45 |
| 40 | 4.68 | 0.0106 | 0.0324 | 0.0650 | 0.0084 | 3.90 |
| 41 | 4.81 | 0.0135 | 0.0379 | 0.0754 | 0.0080 | 3.46 |
| 42 | 4.99 | 0.0163 | 0.0462 | 0.0920 | 0.0060 | 3.05 |
| 43 | 5.06 | 0.0237 | 0.0684 | 0.1364 | 0.0114 | 1.99 |
| 44 | 5.24 | 0.0254 | 0.0717 | 0.1426 | 0.0117 | 1.91 |
| 45 | 5.34 | 0.0264 | 0.0733 | 0.1455 | 0.0159 | 1.79 |
| 46 | 5.43 | 0.0366 | 0.1022 | 0.2030 | 0.0124 | 1.39 |
| 47 | 5.47 | 0.0264 | 0.0734 | 0.1458 | 0.0171 | 1.76 |
| 48 | 5.61 | 0.0223 | 0.0610 | 0.1209 | 0.0086 | 2.29 |
| 49 | 5.65 | 0.0207 | 0.0578 | 0.1147 | 0.0134 | 2.24 |
| 50 | 5.80 | 0.0257 | 0.0702 | 0.1390 | 0.0031 | 2.17 |
| 51 | 5.92 | 0.0216 | 0.0593 | 0.1176 | 0.0153 | 2.13 |
| 52 | 6.05 | 0.0359 | 0.0965 | 0.1907 | 0.0088 | 1.51 |
| 53 | 6.13 | 0.0262 | 0.0699 | 0.1381 | 0.0168 | 1.84 |
| 54 | 6.30 | 0.0200 | 0.0536 | 0.1059 | 0.0061 | 2.67 |
| 55 | 6.69 | 0.0306 | 0.0800 | 0.1577 | 0.0595 | 1.14 |
| 56 | 6.72 | 0.0317 | 0.0832 | 0.1640 | 0.0596 | 1.11 |
| 57 | 6.88 | 0.0284 | 0.0731 | 0.1438 | 0.0055 | 2.02 |
| 58 | 6.96 | 0.0249 | 0.0645 | 0.1270 | 0.0192 | 1.90 |
| 59 | 7.09 | 0.0324 | 0.0833 | 0.1638 | 0.0035 | 1.83 |
| 60 | 7.13 | 0.0565 | 0.1443 | 0.2836 | 0.0060 | 1.06 |

Over the whole mesh at 300 K, with the branches numbered by frequency and the means weighted by heat capacity:

| Branch | Mean THz | Heat capacity (kJ/(m³ K)) | Mean speed (km/s) | Mean width (THz) | Particle conductivity (mW/(m K)) |
| --- | --- | --- | --- | --- | --- |
| 1 | 1.29 | 30.8 | 1.104 | 0.0168 | 284.0 |
| 2 | 1.37 | 30.8 | 1.149 | 0.0176 | 317.9 |
| 3 | 1.57 | 30.8 | 0.997 | 0.0175 | 313.2 |
| 4 | 1.67 | 30.8 | 0.760 | 0.0200 | 72.2 |
| 5 | 1.76 | 30.8 | 0.736 | 0.0209 | 66.8 |
| 6 | 1.86 | 30.8 | 0.626 | 0.0212 | 44.0 |
| 7 | 1.96 | 30.8 | 0.523 | 0.0240 | 28.7 |
| 8 | 2.06 | 30.7 | 0.578 | 0.0241 | 36.5 |
| 9 | 2.18 | 30.7 | 0.629 | 0.0263 | 31.2 |
| 10 | 2.26 | 30.7 | 0.543 | 0.0276 | 24.5 |
| 11 | 2.36 | 30.7 | 0.681 | 0.0311 | 31.0 |
| 12 | 2.46 | 30.6 | 0.643 | 0.0322 | 29.1 |
| 13 | 2.54 | 30.6 | 0.682 | 0.0317 | 27.3 |
| 14 | 2.68 | 30.5 | 0.794 | 0.0330 | 46.2 |
| 15 | 2.84 | 30.5 | 0.573 | 0.0381 | 19.1 |
| 16 | 2.94 | 30.5 | 0.541 | 0.0385 | 15.9 |
| 17 | 3.04 | 30.4 | 0.532 | 0.0408 | 16.1 |
| 18 | 3.13 | 30.4 | 0.466 | 0.0425 | 12.3 |
| 19 | 3.29 | 30.3 | 0.531 | 0.0518 | 13.0 |
| 20 | 3.36 | 30.3 | 0.452 | 0.0534 | 8.1 |
| 21 | 3.50 | 30.2 | 0.460 | 0.0508 | 11.3 |
| 22 | 3.62 | 30.2 | 0.268 | 0.0589 | 2.5 |
| 23 | 3.68 | 30.1 | 0.274 | 0.0592 | 2.5 |
| 24 | 3.74 | 30.1 | 0.312 | 0.0544 | 3.4 |
| 25 | 3.86 | 30.1 | 0.377 | 0.0575 | 5.3 |
| 26 | 3.92 | 30.0 | 0.324 | 0.0597 | 4.6 |
| 27 | 3.99 | 30.0 | 0.337 | 0.0585 | 5.0 |
| 28 | 4.05 | 30.0 | 0.325 | 0.0526 | 4.3 |
| 29 | 4.12 | 29.9 | 0.366 | 0.0501 | 5.6 |
| 30 | 4.19 | 29.9 | 0.337 | 0.0508 | 4.4 |
| 31 | 4.28 | 29.8 | 0.376 | 0.0519 | 5.5 |
| 32 | 4.35 | 29.8 | 0.291 | 0.0476 | 3.6 |
| 33 | 4.43 | 29.8 | 0.360 | 0.0443 | 5.6 |
| 34 | 4.51 | 29.7 | 0.314 | 0.0513 | 4.1 |
| 35 | 4.57 | 29.7 | 0.290 | 0.0550 | 3.4 |
| 36 | 4.63 | 29.6 | 0.318 | 0.0574 | 3.7 |
| 37 | 4.70 | 29.6 | 0.320 | 0.0610 | 3.3 |
| 38 | 4.75 | 29.6 | 0.308 | 0.0555 | 3.5 |
| 39 | 4.83 | 29.5 | 0.351 | 0.0535 | 4.7 |
| 40 | 4.86 | 29.5 | 0.306 | 0.0524 | 4.3 |
| 41 | 4.96 | 29.4 | 0.304 | 0.0569 | 3.1 |
| 42 | 5.03 | 29.4 | 0.287 | 0.0580 | 2.9 |
| 43 | 5.10 | 29.4 | 0.307 | 0.0605 | 3.1 |
| 44 | 5.21 | 29.3 | 0.212 | 0.0659 | 1.3 |
| 45 | 5.28 | 29.2 | 0.245 | 0.0791 | 1.6 |
| 46 | 5.33 | 29.2 | 0.243 | 0.0829 | 1.3 |
| 47 | 5.40 | 29.2 | 0.248 | 0.0802 | 1.5 |
| 48 | 5.45 | 29.1 | 0.265 | 0.0885 | 1.5 |
| 49 | 5.57 | 29.0 | 0.282 | 0.0717 | 2.3 |
| 50 | 5.64 | 29.0 | 0.327 | 0.0682 | 3.0 |
| 51 | 5.88 | 28.8 | 0.219 | 0.0958 | 1.2 |
| 52 | 5.96 | 28.8 | 0.183 | 0.0960 | 0.8 |
| 53 | 6.04 | 28.7 | 0.179 | 0.0975 | 0.7 |
| 54 | 6.12 | 28.7 | 0.280 | 0.0864 | 2.6 |
| 55 | 6.55 | 28.3 | 0.287 | 0.1113 | 3.1 |
| 56 | 6.60 | 28.3 | 0.323 | 0.0995 | 2.9 |
| 57 | 6.79 | 28.1 | 0.207 | 0.1116 | 0.7 |
| 58 | 6.86 | 28.1 | 0.235 | 0.1062 | 0.9 |
| 59 | 6.97 | 28.0 | 0.280 | 0.1050 | 1.3 |
| 60 | 7.10 | 27.9 | 0.268 | 0.0952 | 1.3 |

The heat capacity comes to 1.79 MJ/(m³ K), and the last column to 1.56 W/(m K). The mean mode moves at 0.43 km/s and has a width of 0.056 THz, against a mean spacing between branches of 7.25/60 = 0.12 THz. Weighted by the particle conductivity, the median speed is 1.60 km/s, the median lifetime 11 ps and the median mean free path 18 nm.

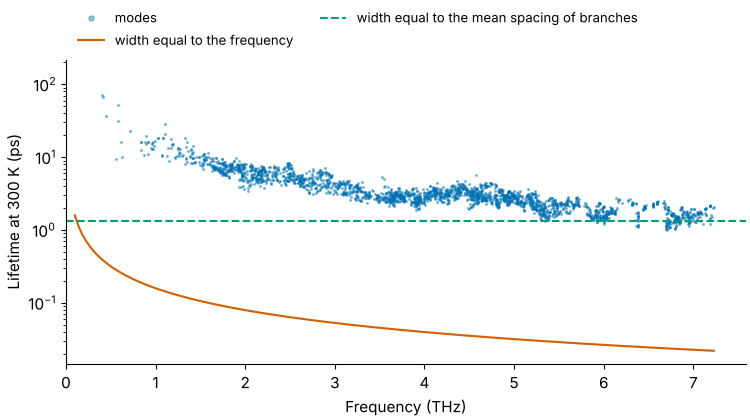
The lifetimes at 300 K of 2,500 modes of F3, picked at random from the mesh's distinct wave vectors. Modes below the dashed line overlap their neighbours, as do some above it where branches crowd. Below the solid line a mode would hardly oscillate, and none of those drawn lies there.

#### The conductivity

Conductivities are in W/(m K). x, y and z are the Cartesian axes in which the conventional cell's unit vectors are a = (1.000, 0.000, −0.001), b = (0.000, 1.000, 0.000), c = (−0.315, 0.000, 0.949).

| T (K) | xx | yy | zz | yz | xz | xy | Mean as particles | Mean between branches | Mean in total | Width ÷ frequency, capped at 100%, mean by heat capacity |
| --- | --- | --- | --- | --- | --- | --- | --- | --- | --- | --- |
| 50 | 12.281 | 23.858 | 13.722 | −0.070 | −0.998 | −0.012 | 16.597 | 0.024 | 16.620 | 0.1% |
| 100 | 3.866 | 8.203 | 4.311 | −0.016 | −0.313 | −0.003 | 5.386 | 0.074 | 5.460 | 0.4% |
| 150 | 2.379 | 5.132 | 2.643 | −0.009 | −0.193 | −0.002 | 3.283 | 0.102 | 3.385 | 0.6% |
| 200 | 1.767 | 3.808 | 1.957 | −0.006 | −0.144 | −0.001 | 2.391 | 0.120 | 2.511 | 0.8% |
| 300 | 1.214 | 2.572 | 1.338 | −0.004 | −0.100 | −0.001 | 1.565 | 0.143 | 1.708 | 1.2% |
| 400 | 0.955 | 1.977 | 1.048 | −0.003 | −0.080 | −0.001 | 1.168 | 0.159 | 1.326 | 1.6% |
| 500 | 0.805 | 1.625 | 0.879 | −0.002 | −0.068 | −0.001 | 0.933 | 0.170 | 1.103 | 2.0% |
| 600 | 0.707 | 1.391 | 0.768 | −0.002 | −0.060 | −0.001 | 0.777 | 0.178 | 0.955 | 2.4% |
| 750 | 0.611 | 1.159 | 0.659 | −0.002 | −0.053 | 0.000 | 0.622 | 0.188 | 0.810 | 3.0% |
| 900 | 0.549 | 1.004 | 0.588 | −0.001 | −0.048 | 0.000 | 0.518 | 0.196 | 0.714 | 3.6% |

At 300 K the principal values are 1.16, 1.39 and 2.57, and the terms between branches give 8% of the mean. From 300 to 600 K the mean goes as T to the power −0.84, where particles with a classical heat capacity would give −1. The value at 50 K hangs on few modes, and is the least sure.

With the heat capacity C, the mean conductivity gives the diffusivity κ/C, which sets how fast a change of temperature spreads, and the effusivity √(κC), which sets how much heat a surface takes up.

| T (K) | κ (W/(m K)) | C (MJ/(m³ K)) | Diffusivity (mm²/s) | Effusivity (W √s/(m² K)) |
| --- | --- | --- | --- | --- |
| 100 | 5.46 | 1.33 | 4.10 | 2700 |
| 300 | 1.71 | 1.79 | 0.957 | 1750 |
| 600 | 0.955 | 1.84 | 0.519 | 1330 |

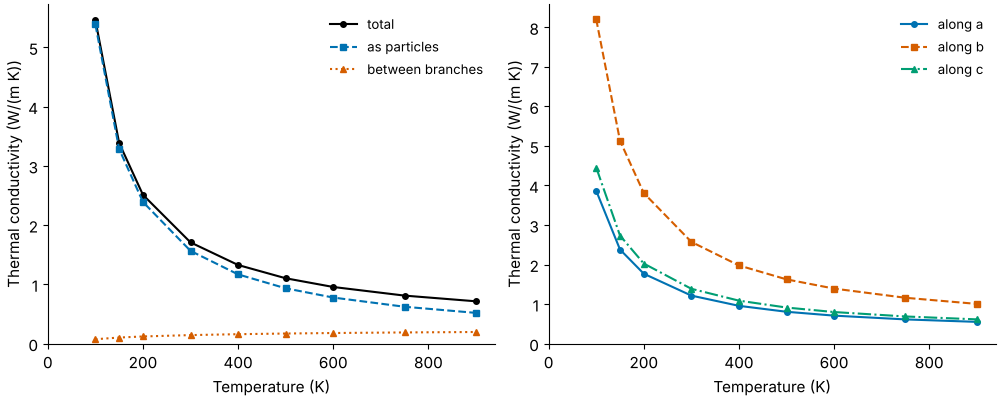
The lattice's thermal conductivity of F3, from the first run (on a mesh, with Lorentzian lines), as the mean over directions with its two parts (left), and in total along the conventional cell's axes (right).

#### Which phonons carry it

| Frequency (THz) | Particle conductivity at 300 K (mW/(m K)) |
| --- | --- |
| 0.00 to 0.36 | 9.9 |
| 0.36 to 0.73 | 240.2 |
| 0.73 to 1.09 | 378.9 |
| 1.09 to 1.45 | 273.6 |
| 1.45 to 1.81 | 180.3 |
| 1.81 to 2.18 | 112.8 |
| 2.18 to 2.54 | 113.7 |
| 2.54 to 2.90 | 67.1 |
| 2.90 to 3.26 | 50.3 |
| 3.26 to 3.63 | 23.1 |
| 3.63 to 3.99 | 19.2 |
| 3.99 to 4.35 | 23.3 |
| 4.35 to 4.72 | 24.9 |
| 4.72 to 5.08 | 17.6 |
| 5.08 to 5.44 | 7.8 |
| 5.44 to 5.80 | 6.6 |
| 5.80 to 6.17 | 3.7 |
| 6.17 to 6.53 | 3.4 |
| 6.53 to 6.89 | 5.6 |
| 6.89 to 7.25 | 2.8 |

| Mean free path up to (nm) | Share of the particle conductivity |
| --- | --- |
| 0.48 | 0.4% |
| 0.96 | 2.4% |
| 1.9 | 7.4% |
| 3.9 | 15.7% |
| 7.7 | 30.0% |
| 15 | 46.7% |
| 31 | 62.7% |
| 62 | 81.4% |
| 124 | 90.9% |

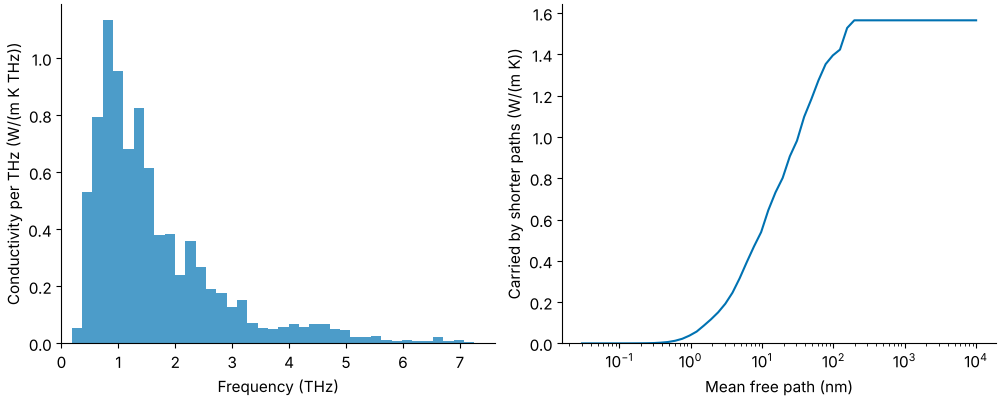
Which phonons of F3 carry the particle part of the conductivity at 300 K, by frequency (left) and accumulated over mean free path (right). Half of it comes from under 1.3 THz, and half from paths shorter than 18 nm.

Walls a distance L apart add a rate of about v/L to each mode. This is the mean conductivity with them, taking the terms between branches as unchanged, beside that of an isotopically pure crystal.

| T (K) | Large crystal | L = 10 nm | L = 30 nm | L = 100 nm | L = 1,000 nm | No isotopes |
| --- | --- | --- | --- | --- | --- | --- |
| 100 | 5.46 | 1.04 | 1.87 | 3.01 | 4.83 | 5.64 |
| 300 | 1.71 | 0.777 | 1.08 | 1.38 | 1.66 | 1.73 |
| 600 | 0.955 | 0.596 | 0.741 | 0.858 | 0.943 | 0.963 |

#### Convergence

At 300 K, as means over directions in W/(m K):

| Run | Wave vectors | Range of the constants (Å) | As particles | Between branches | Total |
| --- | --- | --- | --- | --- | --- |
| Main | 325 | 6.18 | 1.565 | 0.143 | 1.708 |
| Coarser mesh | 160 | 6.18 | 1.443 | 0.166 | 1.609 |
| Coarser mesh and shorter range | 160 | 5.08 | 1.693 | 0.163 | 1.856 |

The runs' differences give an error bar on the mean at 300 K. Where the finer mesh gives more, what a mesh misses is taken to go as its spacing.

| Source | Arithmetic | Change (W/(m K)) |
| --- | --- | --- |
| Mesh, carried on to an endless one | (1.708 − 1.609)/(∛(325/160) − 1) | 0.372 |
| Range of the constants | 1.856 − 1.609 | 0.247 |

The root of the sum of their squares is 0.447 W/(m K).

A finite mesh misses the longest sound waves, and relaxation times treat collisions that keep the crystal momentum as if they resisted the flow. Both tend to make the value too low, and leaving out four-phonon scattering and defects makes it too high.

### The polymorph's values

At 300 K the mean is 1.7 ± 0.4 W/(m K). That bar is the mean's alone, and covers the mesh and the range of the third-order constants, but those constants weren't tested against DFT for F3. It doesn't cover the harmonic supercell's size, four-phonon scattering, the shift of frequencies with temperature or defects, which may matter more.

At 300 K F3 conducts 1.21, 2.57 and 1.39 W/(m K) along its conventional axes a, b and c. Half of its particle part comes from mean free paths under 18 nm, and grains of 30 nm would bring the mean down to 1.08 W/(m K).

In F3 a shorter range for the third-order constants changes the value by 15%, so it isn't converged in that range. This is the lattice's part alone. If it is a metal, as in the DFT that relaxed it, the electrons carry heat too and scatter the phonons, and both are left out. As relaxed in the potential, F3 has only the symmetry P1 within the tolerance used, so tensors' entries that DFT's P2_1/m forbids, and small differences between its equal sites, shouldn't be trusted. This potential isn't exactly invariant under rotation, so that need not be a real distortion. The potential has no spins, so magnetic order, its heat capacity and its coupling to the lattice are left out. No separate long-range electric term is added to the phonons, so the splitting of longitudinal from transverse optical modes is missing at Γ and rough near it. The values are for a perfect crystal, and assume that the phase survives at each temperature.



## Inelastic neutron scattering of polymorph F3

The potential here is PET-OMat (pet-omat-s v1.0.0), an open one that learned PBE and covers these elements. It has no spin–orbit coupling, and no bar covers that. U is given a mass of 238.03, and the heat and damage of radioactive decay are left out.

A neutron that creates a phonon loses that phonon's energy, so the scattering at each momentum transfer Q maps the spectrum. For one mode of angular frequency ω and eigenvector e, the strength is |Σ b·exp(−Q·U·Q/2)·(Q·e)/√m|²·(n + 1)·ħ/(2ω). Σ runs over the primitive cell's N atoms, b is the natural element's coherent scattering length in pymatgen's table, U the atom's mean square displacement, m its mass and n the mode's occupation. The dynamical matrix is taken at Q with the atoms' positions in its phases, so e already holds the phase factor through which the atoms interfere. S(Q, E) is the sum of the strengths in an energy bin, averaged over the directions of Q, and divided by N and by the bin's width. Modes under 0.1 THz are left out.

Polymorph F3's values are those of ordering F3-1 (P2_1/m, 20 atoms) alone. It stands for 99% of the weight at 300 K, which is its own and that of any other orderings that weren't calculated and are assigned to it. It is periodic, so disorder among the sites isn't included.

### Polymorph F3

The phonons are PET-OMat's, from a supercell of 260 atoms. In each of 40 shells of Q, 0.25 1/Å thick, 100 vectors were drawn at random. The table gives S(Q, E) in thousandths of fm² per meV and atom, averaged over ranges of Q in 1/Å. Empty rows are skipped. Below the optical modes the scattering comes from few of the vectors, and is the least sure. Warming fills the low modes, but its thermal factor also weakens every one-phonon line, so the warm spectrum can lie under the cold one at high energies.

| Energy (meV) | 20 K, Q 0 to 2 | 20 K, Q 2 to 4 | 20 K, Q 4 to 6 | 20 K, Q 6 to 8 | 20 K, Q 8 to 10 | 300 K, Q 2 to 10 |
| --- | --- | --- | --- | --- | --- | --- |
| 0.0 to 0.8 | 0.0 | 0.5 | 13.2 | 40.6 | 0.0 | 128.4 |
| 0.8 to 1.6 | 0.2 | 10.7 | 37.7 | 68.7 | 35.8 | 320.6 |
| 1.6 to 2.3 | 0.4 | 8.9 | 64.9 | 22.5 | 141.8 | 376.0 |
| 2.3 to 3.1 | 0.4 | 14.8 | 49.9 | 84.6 | 122.0 | 370.1 |
| 3.1 to 3.9 | 0.7 | 19.1 | 57.1 | 67.9 | 159.9 | 357.7 |
| 3.9 to 4.7 | 0.7 | 19.1 | 50.8 | 75.5 | 152.8 | 307.7 |
| 4.7 to 5.5 | 1.3 | 28.0 | 70.6 | 125.4 | 239.3 | 420.6 |
| 5.5 to 6.2 | 1.4 | 40.6 | 99.9 | 182.1 | 255.6 | 476.7 |
| 6.2 to 7.0 | 2.0 | 44.9 | 146.5 | 247.9 | 401.0 | 622.1 |
| 7.0 to 7.8 | 3.2 | 59.0 | 156.8 | 279.7 | 491.0 | 665.0 |
| 7.8 to 8.6 | 3.9 | 70.9 | 178.8 | 334.1 | 547.5 | 706.9 |
| 8.6 to 9.4 | 4.7 | 74.2 | 182.2 | 380.4 | 562.5 | 699.9 |
| 9.4 to 10.1 | 2.2 | 29.8 | 79.6 | 146.2 | 214.1 | 257.6 |
| 10.1 to 10.9 | 3.3 | 47.8 | 116.5 | 235.3 | 361.5 | 389.2 |
| 10.9 to 11.7 | 3.6 | 43.9 | 117.9 | 214.3 | 321.8 | 339.6 |
| 11.7 to 12.5 | 3.0 | 38.2 | 95.7 | 193.6 | 303.4 | 289.0 |
| 12.5 to 13.3 | 3.6 | 33.6 | 84.8 | 162.2 | 244.8 | 231.9 |
| 13.3 to 14.0 | 3.7 | 38.3 | 94.5 | 171.6 | 254.3 | 237.6 |
| 14.0 to 14.8 | 2.7 | 28.0 | 71.9 | 130.0 | 208.2 | 177.2 |
| 14.8 to 15.6 | 7.5 | 60.1 | 165.5 | 308.4 | 452.4 | 384.7 |
| 15.6 to 16.4 | 7.0 | 49.5 | 121.6 | 223.5 | 359.3 | 283.0 |
| 16.4 to 17.2 | 6.1 | 46.1 | 120.4 | 211.9 | 317.9 | 257.0 |
| 17.2 to 17.9 | 6.6 | 45.6 | 116.4 | 215.4 | 334.9 | 254.2 |
| 17.9 to 18.7 | 7.1 | 49.2 | 127.0 | 230.2 | 369.2 | 268.6 |
| 18.7 to 19.5 | 10.0 | 53.8 | 144.0 | 270.0 | 431.3 | 302.8 |
| 19.5 to 20.3 | 6.9 | 39.9 | 106.4 | 194.0 | 308.3 | 213.3 |
| 20.3 to 21.1 | 6.7 | 36.2 | 97.9 | 163.8 | 272.7 | 183.9 |
| 21.1 to 21.8 | 8.5 | 36.1 | 105.9 | 194.1 | 286.6 | 195.1 |
| 21.8 to 22.6 | 7.6 | 33.6 | 96.8 | 185.6 | 279.2 | 182.3 |
| 22.6 to 23.4 | 3.8 | 20.0 | 46.3 | 87.9 | 137.4 | 87.6 |
| 23.4 to 24.2 | 1.7 | 7.6 | 19.6 | 38.2 | 58.9 | 36.3 |
| 24.2 to 25.0 | 4.9 | 16.9 | 45.0 | 91.5 | 151.3 | 85.8 |
| 25.0 to 25.7 | 1.4 | 7.3 | 19.1 | 35.3 | 49.4 | 31.5 |
| 25.7 to 26.5 | 1.0 | 3.7 | 12.1 | 23.1 | 40.1 | 21.5 |
| 26.5 to 27.3 | 0.8 | 3.2 | 8.4 | 19.7 | 27.0 | 15.9 |
| 27.3 to 28.1 | 2.6 | 8.6 | 22.2 | 46.7 | 75.1 | 40.6 |
| 28.1 to 28.9 | 2.7 | 10.8 | 28.3 | 64.7 | 89.6 | 51.5 |
| 28.9 to 29.6 | 1.4 | 5.5 | 16.3 | 34.4 | 51.9 | 28.3 |
| 29.6 to 30.4 | 0.3 | 1.2 | 3.1 | 7.5 | 11.4 | 6.1 |

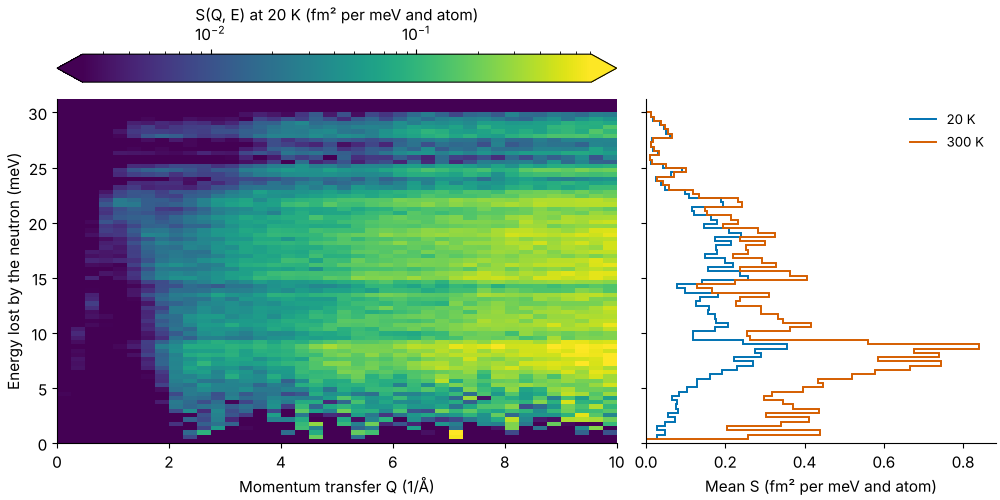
The coherent one-phonon scattering by a powder of F3 at 20 K (left, on a logarithmic scale), and its mean over Q from 2 to 10 1/Å at two temperatures (right). The speckle comes from sampling 100 vectors in each shell of Q.

These are the peaks of the mean spectrum at 20 K. A peak is a bin, 0.39 meV wide, that stands over three combined standard errors above the dip between it and any higher one. The search starts after the first bin that lies wholly above 0.1 THz, and at most the ten highest are listed.

| Energy (meV) | THz | S (fm² per meV and atom) | Standard error of S over ten batches of directions |
| --- | --- | --- | --- |
| 8.8 | 2.12 | 0.3552 | ±0.0127 |
| 10.7 | 2.59 | 0.2069 | ±0.0067 |
| 13.5 | 3.25 | 0.1808 | ±0.0039 |
| 15.0 | 3.63 | 0.2572 | ±0.0048 |
| 16.2 | 3.91 | 0.2200 | ±0.0080 |
| 18.1 | 4.38 | 0.2146 | ±0.0050 |
| 18.9 | 4.57 | 0.2398 | ±0.0072 |
| 20.1 | 4.86 | 0.1780 | ±0.0067 |
| 21.6 | 5.23 | 0.1948 | ±0.0066 |
| 24.8 | 5.99 | 0.0901 | ±0.0027 |

### Limits

The bars cover the sampling alone. Incoherent scattering, absorption, scattering by several phonons and the modes' widths are left out, as is which Q and E an instrument can reach. As relaxed in the potential, F3 has only the symmetry P1 within the tolerance used, so tensors' entries that DFT's P2_1/m forbids, and small differences between its equal sites, shouldn't be trusted. This potential isn't exactly invariant under rotation, so that need not be a real distortion. No separate long-range electric term is added to the phonons, so the splitting of longitudinal from transverse optical modes is missing at Γ and rough near it. The potential has no spins, and magnetic scattering is left out.

## Powder patterns and thermal motion of polymorph F3

DFT here is VASP in r²SCAN+rVV10.

The potential here is PET-OMat (pet-omat-s v1.0.0), an open one that learned PBE and covers these elements. It has no spin–orbit coupling, and no bar covers that. U is given a mass of 238.03, and the heat and damage of radioactive decay are left out.

A powder pattern is how a laboratory would recognise the phase. The lines' places follow from the cell by Bragg's law, λ = 2d sin θ, and their strengths from the structure factor F = Σ f·exp(−2π² g·U·g)·exp(2πi g·r), summed over the atoms. Here g is the reciprocal vector of length 1/d, r an atom's place, U its tensor of mean square displacements, and f its scattering strength. For X-rays f starts at the atomic number and falls with sin θ/λ, and for neutrons it's a fixed length, which doesn't grow with the atomic number. Both come from standard tables for neutral, natural atoms. The wavelength is set to λ = 1.5406 Å (copper Kα₁) throughout.

Polymorph F3's values are those of ordering F3-1 (P2_1/m, 20 atoms) alone. It stands for 99% of the weight at 300 K, which is its own and that of any other orderings that weren't calculated and are assigned to it. It is periodic, so disorder among the sites isn't included.

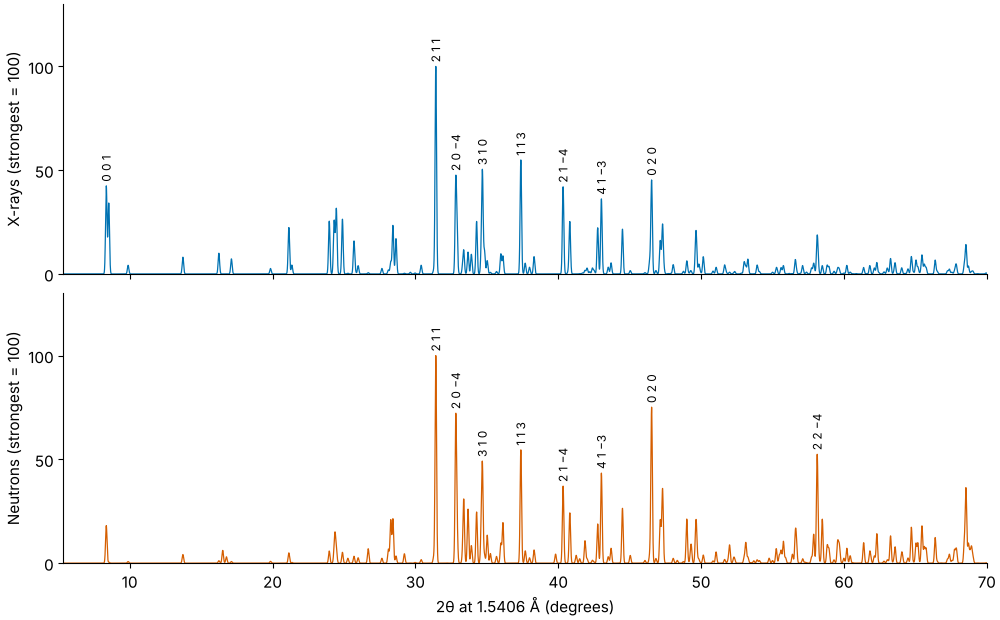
The calculated powder pattern of F3, for X-rays (top) and neutrons (bottom). Lines are given a full width of 0.12°, and some strong peaks are labelled, in the conventional cell of F3, by the reflection that adds the most at their top.

### Polymorph F3

DFT's static cell, in P2_1/m, has a = 10.845, b = 3.877 and c = 11.104 Å, with α = 90.0°, β = 108.3° and γ = 90.0°. The thermal strain comes from PET-OMat's phonons in twelve strained cells. To first order it is the elastic compliance times Σ E·γ/V, where E is a mode's energy with its zero-point part, γ its Grüneisen tensor and V the volume. At 300 K that gives 0.57%, 0.58% and 0.25% along a, b and c. The cell then has a = 10.906, b = 3.900 and c = 11.132 Å, with α = 90.0°, β = 108.4° and γ = 90.0°, which is 1.4% larger in volume. The fractional coordinates are left as DFT's.

#### Thermal motion

An atom of mass m has U = Σ E·e·e*/(m·ω²), averaged over the mesh's wave vectors and summed over the branches, where E is a mode's energy with its zero-point part and e the atom's part of its eigenvector. These come from PET-OMat's harmonic phonons, on a mesh of 18×6×6. A finite mesh misses a little of the longest waves' motion. At 300 K the distinct sites have the following, in Å², with B = 8π²U for the mean.

| Element and Wyckoff letter | x | y | z | Least U | Middle | Greatest | Mean U | B |
| --- | --- | --- | --- | --- | --- | --- | --- | --- |
| Cr e | 0.0529 | 0.7500 | 0.1535 | 0.0071 | 0.0087 | 0.0090 | 0.0083 | 0.65 |
| Cr e | 0.3430 | 0.7500 | 0.9237 | 0.0074 | 0.0081 | 0.0093 | 0.0083 | 0.65 |
| Se e | 0.0111 | 0.7500 | 0.3636 | 0.0064 | 0.0076 | 0.0101 | 0.0080 | 0.64 |
| Se e | 0.6875 | 0.7500 | 0.2260 | 0.0064 | 0.0090 | 0.0093 | 0.0082 | 0.65 |
| Se e | 0.1040 | 0.7500 | 0.9407 | 0.0071 | 0.0085 | 0.0091 | 0.0082 | 0.65 |
| Se e | 0.5733 | 0.7500 | 0.9151 | 0.0064 | 0.0075 | 0.0097 | 0.0079 | 0.62 |
| Se e | 0.7803 | 0.7500 | 0.7455 | 0.0072 | 0.0079 | 0.0095 | 0.0082 | 0.65 |
| Se e | 0.3865 | 0.7500 | 0.5443 | 0.0070 | 0.0074 | 0.0082 | 0.0075 | 0.59 |
| Yb e | 0.8251 | 0.7500 | 0.4944 | 0.0077 | 0.0081 | 0.0082 | 0.0080 | 0.63 |
| U e | 0.4366 | 0.7500 | 0.2925 | 0.0073 | 0.0078 | 0.0088 | 0.0080 | 0.63 |

| T (K) | Mean U of Cr | Mean U of Se | Mean U of Yb | Mean U of U |
| --- | --- | --- | --- | --- |
| 0 | 0.0021 | 0.0017 | 0.0012 | 0.0011 |
| 100 | 0.0034 | 0.0031 | 0.0029 | 0.0028 |
| 200 | 0.0057 | 0.0055 | 0.0054 | 0.0054 |
| 300 | 0.0083 | 0.0080 | 0.0080 | 0.0080 |
| 400 | 0.0109 | 0.0106 | 0.0106 | 0.0106 |
| 600 | 0.0161 | 0.0158 | 0.0159 | 0.0159 |
| 900 | 0.0241 | 0.0236 | 0.0238 | 0.0238 |

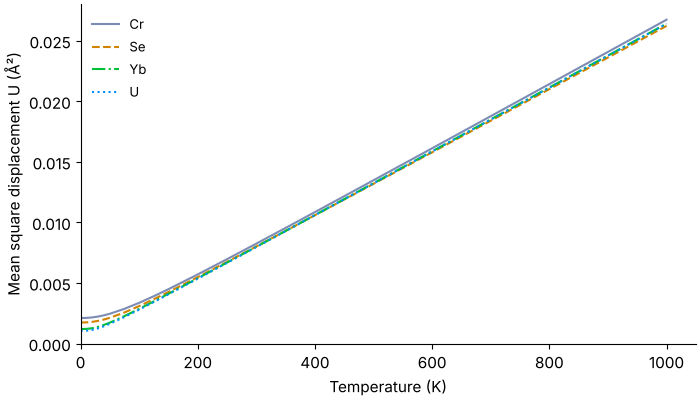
The harmonic mean square displacement along one direction in F3, averaged over directions and over each element's atoms. What remains at 0 K is zero-point motion.

#### The strongest X-ray line, worked through

For 2 1 1, d = 2.8440 Å, so 2θ = 31.43° and sin θ/λ = 0.1758 per Å. Each element's sum is over its atoms in the calculated cell of 20, and holds their phases and thermal factors.

| Element | f (electrons) | Sum, real part | Imaginary part |
| --- | --- | --- | --- |
| Cr | 19.11 | −0.709 | 0.000 |
| Se | 28.00 | −6.071 | 0.000 |
| Yb | 60.98 | −1.547 | 0.000 |
| U | 79.24 | −1.695 | 0.000 |

Adding f times each sum gives |F| = 412.2 electrons. The line's strength is |F|² times the number of equivalent reflections, 4, times the Lorentz and polarisation factor (1 + cos²2θ)/(sin²θ·cos θ) = 24.5. Neutrons have the same form without the factor 1 + cos²2θ.

#### Lines

From 2θ = 3.1° to 70°, 166 distinct reflections reach 1% of the strongest for X-rays or for neutrons. These are the 150 strongest. Reflections that overlap are listed apart.

| h k l | d (Å) | 2θ (°) | Equivalents | X-ray F (electrons) | X-ray strength (strongest = 100) | Neutron F (fm) | Neutron strength (strongest = 100) |
| --- | --- | --- | --- | --- | --- | --- | --- |
| 0 0 1 | 10.5635 | 8.36 | 2 | 97.1 | 42.3 | 13.9 | 18.1 |
| 1 0 0 | 10.3492 | 8.54 | 2 | 88.9 | 34.1 | 2.2 | 0.4 |
| 1 0 −1 | 8.9347 | 9.89 | 2 | 36.1 | 4.2 | 3.4 | 0.8 |
| 1 0 1 | 6.4456 | 13.73 | 2 | 69.9 | 8.1 | 10.9 | 4.2 |
| 1 0 −2 | 5.4522 | 16.24 | 2 | 92.4 | 10.0 | 6.9 | 1.2 |
| 2 0 −1 | 5.3633 | 16.52 | 2 | 5.1 | 0.0 | 15.9 | 6.2 |
| 0 0 2 | 5.2817 | 16.77 | 2 | 8.9 | 0.1 | 11.4 | 3.1 |
| 2 0 0 | 5.1746 | 17.12 | 2 | 83.3 | 7.3 | 5.9 | 0.8 |
| 2 0 −2 | 4.4674 | 19.86 | 2 | 58.3 | 2.6 | 7.2 | 0.9 |
| 1 0 2 | 4.1986 | 21.14 | 2 | 181.4 | 22.4 | 18.2 | 5.0 |
| 2 0 1 | 4.1576 | 21.35 | 2 | 80.2 | 4.3 | 5.0 | 0.4 |
| 1 0 −3 | 3.7094 | 23.97 | 2 | 220.5 | 25.4 | 22.3 | 5.8 |
| 0 1 1 | 3.6584 | 24.31 | 4 | 153.1 | 23.8 | 13.1 | 3.9 |
| 1 1 0 | 3.6490 | 24.37 | 4 | 61.2 | 3.8 | 23.1 | 12.1 |
| 3 0 −1 | 3.6351 | 24.47 | 2 | 247.6 | 30.7 | 23.9 | 6.4 |
| 1 1 −1 | 3.5739 | 24.89 | 4 | 165.2 | 26.4 | 15.5 | 5.2 |
| 0 0 3 | 3.5212 | 25.27 | 2 | 27.9 | 0.4 | 14.9 | 2.4 |
| 2 0 −3 | 3.4633 | 25.70 | 2 | 187.0 | 15.8 | 18.0 | 3.3 |
| 3 0 −2 | 3.4250 | 25.99 | 2 | 95.1 | 4.0 | 16.0 | 2.6 |
| 1 1 1 | 3.3363 | 26.70 | 4 | 27.1 | 0.6 | 19.1 | 6.9 |
| 2 0 2 | 3.2228 | 27.66 | 2 | 83.1 | 2.7 | 16.2 | 2.3 |
| 1 1 −2 | 3.1718 | 28.11 | 4 | 50.4 | 1.9 | 19.7 | 6.7 |
| 2 1 −1 | 3.1537 | 28.28 | 4 | 88.9 | 5.8 | 34.8 | 20.7 |
| 0 1 2 | 3.1372 | 28.43 | 4 | 178.9 | 23.4 | 35.4 | 21.2 |
| 2 1 0 | 3.1140 | 28.64 | 4 | 154.0 | 17.0 | 14.4 | 3.4 |
| 1 0 3 | 3.0527 | 29.23 | 2 | 31.0 | 0.3 | 23.7 | 4.5 |
| 2 1 −2 | 2.9376 | 30.40 | 4 | 81.5 | 4.2 | 10.7 | 1.7 |
| 1 1 2 | 2.8572 | 31.28 | 4 | 51.5 | 1.6 | 13.8 | 2.7 |
| 2 1 1 | 2.8440 | 31.43 | 4 | 412.2 | 100.0 | 84.5 | 100.0 |
| 2 0 −4 | 2.7261 | 32.83 | 2 | 400.0 | 42.9 | 102.6 | 68.1 |
| 4 0 −1 | 2.7190 | 32.91 | 2 | 259.7 | 18.0 | 51.6 | 17.1 |
| 1 1 −3 | 2.6876 | 33.31 | 4 | 79.2 | 3.3 | 17.6 | 3.9 |
| 4 0 −2 | 2.6816 | 33.39 | 2 | 201.8 | 10.5 | 68.8 | 29.7 |
| 3 1 −1 | 2.6587 | 33.68 | 4 | 144.2 | 10.5 | 46.0 | 26.1 |
| 0 0 4 | 2.6409 | 33.92 | 2 | 194.8 | 9.5 | 37.3 | 8.5 |
| 0 1 3 | 2.6134 | 34.29 | 4 | 227.8 | 25.3 | 45.5 | 24.6 |
| 2 1 −3 | 2.5894 | 34.61 | 4 | 132.3 | 8.4 | 35.4 | 14.7 |
| 4 0 0 | 2.5873 | 34.64 | 2 | 77.7 | 1.4 | 17.5 | 1.8 |
| 3 1 0 | 2.5835 | 34.69 | 4 | 314.0 | 46.8 | 60.8 | 43.2 |
| 3 1 −2 | 2.5731 | 34.84 | 4 | 151.8 | 10.8 | 18.1 | 3.8 |
| 2 0 3 | 2.5597 | 35.03 | 2 | 166.2 | 6.4 | 48.5 | 13.5 |
| 3 0 2 | 2.5441 | 35.25 | 2 | 58.0 | 0.8 | 28.6 | 4.6 |
| 3 0 −4 | 2.5145 | 35.68 | 2 | 72.4 | 1.2 | 24.2 | 3.2 |
| 4 0 −3 | 2.4939 | 35.98 | 2 | 209.2 | 9.6 | 41.5 | 9.4 |
| 2 1 2 | 2.4840 | 36.13 | 4 | 140.5 | 8.6 | 42.3 | 19.4 |
| 1 1 3 | 2.4037 | 37.38 | 4 | 369.3 | 55.0 | 73.3 | 54.7 |
| 1 0 4 | 2.3850 | 37.69 | 2 | 160.5 | 5.1 | 31.0 | 4.8 |
| 3 1 −3 | 2.3667 | 37.99 | 4 | 91.1 | 3.2 | 16.1 | 2.6 |
| 4 0 1 | 2.3477 | 38.31 | 2 | 209.1 | 8.4 | 36.1 | 6.3 |
| 1 1 −4 | 2.2623 | 39.81 | 4 | 11.8 | 0.0 | 21.9 | 4.4 |
| 2 1 −4 | 2.2342 | 40.34 | 4 | 280.7 | 26.9 | 50.0 | 22.2 |
| 4 0 −4 | 2.2337 | 40.35 | 2 | 299.6 | 15.3 | 58.2 | 15.0 |
| 4 1 −2 | 2.2094 | 40.81 | 4 | 272.6 | 24.7 | 52.8 | 24.2 |
| 0 1 4 | 2.1866 | 41.25 | 4 | 9.7 | 0.0 | 21.1 | 3.8 |
| 5 0 −2 | 2.1742 | 41.50 | 2 | 36.7 | 0.2 | 22.4 | 2.1 |
| 4 1 0 | 2.1557 | 41.87 | 4 | 74.1 | 1.7 | 36.0 | 10.8 |
| 3 0 3 | 2.1485 | 42.02 | 2 | 134.5 | 2.8 | 22.4 | 2.1 |
| 3 1 2 | 2.1305 | 42.39 | 4 | 95.4 | 2.8 | 13.0 | 1.4 |
| 3 0 −5 | 2.1248 | 42.51 | 2 | 103.2 | 1.6 | 11.0 | 0.5 |
| 3 1 −4 | 2.1132 | 42.76 | 4 | 183.7 | 10.1 | 33.6 | 9.0 |
| 0 0 5 | 2.1127 | 42.77 | 2 | 286.6 | 12.3 | 49.9 | 9.9 |
| 4 1 −3 | 2.1008 | 43.02 | 4 | 349.0 | 35.9 | 74.0 | 43.3 |
| 4 0 2 | 2.0788 | 43.50 | 2 | 150.3 | 3.3 | 28.2 | 3.1 |
| 5 0 0 | 2.0698 | 43.70 | 2 | 193.9 | 5.4 | 43.2 | 7.2 |
| 1 1 4 | 2.0345 | 44.50 | 4 | 280.8 | 21.6 | 59.5 | 26.4 |
| 4 1 1 | 2.0111 | 45.04 | 4 | 78.1 | 1.6 | 22.5 | 3.7 |
| 5 0 −4 | 1.9560 | 46.38 | 2 | 187.6 | 4.4 | 24.6 | 2.1 |
| 1 0 5 | 1.9528 | 46.46 | 2 | 202.0 | 5.1 | 40.7 | 5.7 |
| 0 2 0 | 1.9499 | 46.54 | 2 | 592.5 | 43.4 | 145.5 | 73.1 |
| 4 1 −4 | 1.9381 | 46.84 | 4 | 82.0 | 1.6 | 18.1 | 2.2 |
| 2 1 −5 | 1.9265 | 47.14 | 4 | 253.0 | 15.4 | 53.4 | 19.3 |
| 1 1 −5 | 1.9235 | 47.21 | 4 | 90.8 | 2.0 | 25.7 | 4.5 |
| 5 0 1 | 1.9201 | 47.30 | 2 | 437.7 | 22.8 | 101.3 | 34.4 |
| 0 2 1 | 1.9175 | 47.37 | 4 | 82.9 | 1.6 | 13.4 | 1.2 |
| 5 1 −1 | 1.8921 | 48.05 | 4 | 139.8 | 4.5 | 18.8 | 2.3 |
| 0 1 5 | 1.8576 | 49.00 | 4 | 166.4 | 6.1 | 57.9 | 21.2 |
| 2 1 4 | 1.8484 | 49.26 | 4 | 73.3 | 1.2 | 23.3 | 3.4 |
| 5 1 −3 | 1.8464 | 49.31 | 4 | 57.2 | 0.7 | 33.4 | 7.0 |
| 3 0 4 | 1.8360 | 49.61 | 2 | 271.9 | 7.9 | 51.2 | 8.1 |
| 4 1 2 | 1.8343 | 49.66 | 4 | 254.7 | 13.8 | 46.3 | 13.3 |
| 2 2 −1 | 1.8324 | 49.72 | 4 | 2.4 | 0.0 | 15.3 | 1.4 |
| 5 1 0 | 1.8281 | 49.84 | 4 | 145.4 | 4.5 | 14.4 | 1.3 |
| 6 0 −2 | 1.8176 | 50.15 | 2 | 207.9 | 4.5 | 27.1 | 2.2 |
| 3 0 −6 | 1.8174 | 50.16 | 2 | 191.4 | 3.8 | 23.4 | 1.7 |
| 6 0 −3 | 1.7878 | 51.05 | 2 | 154.6 | 2.4 | 40.9 | 5.0 |
| 1 2 2 | 1.7684 | 51.65 | 4 | 146.3 | 4.2 | 17.3 | 1.7 |
| 4 1 −5 | 1.7574 | 51.99 | 4 | 66.3 | 0.8 | 38.8 | 8.6 |
| 5 1 −4 | 1.7483 | 52.29 | 4 | 32.8 | 0.2 | 19.7 | 2.2 |
| 1 2 −3 | 1.7259 | 53.01 | 4 | 174.7 | 5.6 | 21.6 | 2.6 |
| 5 1 1 | 1.7225 | 53.13 | 4 | 135.2 | 3.3 | 42.0 | 9.8 |
| 3 2 −1 | 1.7181 | 53.27 | 4 | 197.7 | 7.1 | 22.9 | 2.9 |
| 2 2 −3 | 1.6990 | 53.92 | 4 | 152.3 | 4.1 | 17.3 | 1.6 |
| 2 1 −6 | 1.6749 | 54.76 | 4 | 20.1 | 0.1 | 21.3 | 2.4 |
| 3 1 4 | 1.6610 | 55.26 | 4 | 110.5 | 2.0 | 36.7 | 7.0 |
| 1 1 −6 | 1.6596 | 55.31 | 4 | 96.1 | 1.5 | 1.5 | 0.0 |
| 4 1 3 | 1.6550 | 55.48 | 4 | 10.7 | 0.0 | 26.9 | 3.7 |
| 1 0 6 | 1.6516 | 55.60 | 2 | 192.5 | 3.1 | 48.4 | 6.0 |
| 3 1 −6 | 1.6472 | 55.76 | 4 | 149.8 | 3.7 | 44.3 | 10.1 |
| 1 2 3 | 1.6432 | 55.91 | 4 | 20.6 | 0.1 | 22.7 | 2.6 |
| 6 1 −1 | 1.6302 | 56.40 | 4 | 10.4 | 0.0 | 28.8 | 4.2 |
| 6 1 −3 | 1.6250 | 56.59 | 4 | 202.8 | 6.5 | 44.4 | 9.8 |
| 5 1 −5 | 1.6244 | 56.62 | 4 | 22.2 | 0.1 | 27.1 | 3.7 |
| 6 0 1 | 1.6228 | 56.67 | 2 | 124.6 | 1.2 | 57.5 | 8.3 |
| 2 1 5 | 1.6119 | 57.10 | 4 | 123.4 | 2.4 | 10.5 | 0.5 |
| 4 0 4 | 1.6114 | 57.11 | 2 | 149.6 | 1.7 | 25.4 | 1.6 |
| 5 1 2 | 1.5956 | 57.73 | 4 | 137.0 | 2.8 | 24.1 | 2.8 |
| 3 0 5 | 1.5918 | 57.88 | 2 | 259.3 | 5.1 | 75.8 | 13.9 |
| 2 2 −4 | 1.5859 | 58.12 | 4 | 318.6 | 15.1 | 98.2 | 46.3 |
| 4 2 −1 | 1.5844 | 58.18 | 4 | 209.0 | 6.5 | 49.3 | 11.6 |
| 4 2 −2 | 1.5769 | 58.48 | 4 | 157.8 | 3.7 | 65.9 | 20.7 |
| 0 2 4 | 1.5686 | 58.82 | 4 | 162.4 | 3.8 | 35.9 | 6.1 |
| 6 1 −4 | 1.5678 | 58.85 | 4 | 50.7 | 0.4 | 24.3 | 2.8 |
| 1 0 −7 | 1.5655 | 58.95 | 2 | 218.6 | 3.5 | 52.8 | 6.5 |
| 2 2 3 | 1.5510 | 59.56 | 4 | 137.1 | 2.7 | 46.2 | 9.9 |
| 7 0 −3 | 1.5487 | 59.66 | 2 | 178.4 | 2.2 | 53.1 | 6.5 |
| 3 2 2 | 1.5474 | 59.71 | 4 | 44.1 | 0.3 | 27.3 | 3.4 |
| 3 2 −4 | 1.5408 | 59.99 | 4 | 53.4 | 0.4 | 22.8 | 2.4 |
| 4 2 −3 | 1.5359 | 60.20 | 4 | 172.9 | 4.1 | 39.7 | 7.2 |
| 4 0 −7 | 1.5305 | 60.44 | 2 | 113.1 | 0.9 | 39.6 | 3.5 |
| 1 2 4 | 1.5095 | 61.37 | 4 | 132.9 | 2.3 | 29.7 | 3.9 |
| 0 0 7 | 1.5091 | 61.39 | 2 | 99.8 | 0.7 | 52.4 | 6.1 |
| 4 2 1 | 1.4998 | 61.81 | 4 | 176.0 | 4.0 | 34.9 | 5.3 |
| 6 1 1 | 1.4982 | 61.88 | 4 | 22.3 | 0.1 | 19.2 | 1.6 |
| 5 1 −6 | 1.4929 | 62.13 | 4 | 149.4 | 2.9 | 28.2 | 3.4 |
| 6 0 −6 | 1.4891 | 62.30 | 2 | 293.2 | 5.5 | 81.0 | 14.2 |
| 3 1 5 | 1.4737 | 63.03 | 4 | 145.1 | 2.6 | 17.8 | 1.3 |
| 4 2 −4 | 1.4688 | 63.26 | 4 | 245.3 | 7.4 | 55.8 | 13.2 |
| 3 1 −7 | 1.4622 | 63.58 | 4 | 199.4 | 4.9 | 42.8 | 7.7 |
| 1 1 −7 | 1.4528 | 64.04 | 4 | 156.1 | 2.9 | 32.9 | 4.5 |
| 5 2 −2 | 1.4514 | 64.11 | 4 | 24.8 | 0.1 | 21.5 | 1.9 |
| 3 2 3 | 1.4438 | 64.49 | 4 | 112.9 | 1.5 | 21.3 | 1.9 |
| 7 1 −3 | 1.4392 | 64.72 | 4 | 266.9 | 8.4 | 65.0 | 17.3 |
| 0 2 5 | 1.4328 | 65.04 | 4 | 238.9 | 6.6 | 48.1 | 9.4 |
| 4 0 5 | 1.4302 | 65.17 | 2 | 224.1 | 2.9 | 68.5 | 9.5 |
| 4 1 −7 | 1.4247 | 65.46 | 4 | 273.8 | 8.6 | 65.5 | 17.2 |
| 4 2 2 | 1.4220 | 65.60 | 4 | 124.1 | 1.8 | 27.1 | 3.0 |
| 2 1 6 | 1.4213 | 65.63 | 4 | 164.4 | 3.1 | 35.8 | 5.1 |
| 5 2 0 | 1.4191 | 65.75 | 4 | 162.4 | 3.0 | 41.6 | 6.9 |
| 7 1 −4 | 1.4070 | 66.39 | 4 | 240.5 | 6.4 | 55.7 | 12.3 |
| 6 1 −6 | 1.3911 | 67.25 | 4 | 116.1 | 1.5 | 22.1 | 1.9 |
| 2 0 −8 | 1.3887 | 67.38 | 2 | 204.9 | 2.3 | 46.1 | 4.1 |
| 7 1 0 | 1.3823 | 67.73 | 4 | 98.1 | 1.0 | 39.3 | 5.9 |
| 5 2 −4 | 1.3808 | 67.82 | 4 | 159.1 | 2.7 | 23.9 | 2.2 |
| 1 2 5 | 1.3797 | 67.88 | 4 | 167.1 | 3.0 | 39.1 | 5.8 |
| 6 0 −7 | 1.3699 | 68.43 | 2 | 289.4 | 4.4 | 70.9 | 9.5 |
| 5 2 1 | 1.3680 | 68.54 | 4 | 363.7 | 13.8 | 97.0 | 35.5 |
| 1 0 −8 | 1.3650 | 68.71 | 2 | 269.7 | 3.8 | 67.5 | 8.6 |
| 4 0 −8 | 1.3630 | 68.82 | 2 | 69.4 | 0.2 | 50.6 | 4.8 |
| 8 0 −3 | 1.3612 | 68.93 | 2 | 142.4 | 1.0 | 62.5 | 7.3 |
| 8 0 −2 | 1.3595 | 69.03 | 2 | 156.9 | 1.3 | 39.5 | 2.9 |

### Limits

Texture, absorption, anomalous scattering and diffuse scattering are left out. Each ordering is periodic, so lines that come only from its order would be weaker, broader or absent in a disordered sample. The neutron pattern is the nuclei's alone, with no magnetic lines. As relaxed in the potential, F3 has only the symmetry P1 within the tolerance used, so tensors' entries that DFT's P2_1/m forbids, and small differences between its equal sites, shouldn't be trusted. This potential isn't exactly invariant under rotation, so that need not be a real distortion. No separate long-range electric term is added to the phonons, so the splitting of longitudinal from transverse optical modes is missing at Γ and rough near it.

DFT did not finish relaxing F3, so its peaks' angles, and their shifts in PET-OMat's cell, are for a cell that isn't at DFT's minimum.

## Local structure and the atoms' vibrations of polymorph F3

The potential here is PET-OMat (pet-omat-s v1.0.0), an open one that learned PBE and covers these elements. It has no spin–orbit coupling, and no bar covers that. U is given a mass of 238.03, and the heat and damage of radioactive decay are left out.

Total scattering and X-ray absorption fine structure see distances between atoms, blurred by vibration. Neighbours tend to move together, so the blur is less than their separate motions would give. For two atoms joined by the unit vector d, the mean square relative displacement is σ² = d·U₁·d + d·U₂·d − 2⟨(d·u₁)(d·u₂)⟩, where U is an atom's own mean square displacement and the last term is summed over all the phonons with their phases.

Polymorph F3's values are those of ordering F3-1 (P2_1/m, 20 atoms) alone. It stands for 99% of the weight at 300 K, which is its own and that of any other orderings that weren't calculated and are assigned to it. It is periodic, so disorder among the sites isn't included.

### Polymorph F3

The phonons are PET-OMat's, from a supercell of 260 atoms and a mesh of 18×6×6 wave vectors. Distances are those of its static structure, with no thermal expansion.

#### Near contacts

Each row is a set of contacts that symmetry makes equal, in the first shell of its two elements. Two elements are listed if their shortest distance is within 1.25 times the larger of their nearest-neighbour distances. A shell ends at the widest gap in their distances that begins within 1.35 times the shortest. σ² is in Å². The last column is the share of the two atoms' separate motion at 300 K that their moving together removes.

| Pair | Length (Å) | In the primitive cell | σ² at 20 K | σ² at 100 K | σ² at 200 K | σ² at 300 K | σ² at 450 K | σ² at 600 K | Correlation |
| --- | --- | --- | --- | --- | --- | --- | --- | --- | --- |
| Cr–Se | 2.528 | 1 | 0.0026 | 0.0029 | 0.0042 | 0.0058 | 0.0084 | 0.0110 | 64% |
| Cr–Se | 2.529 | 1 | 0.0026 | 0.0029 | 0.0042 | 0.0058 | 0.0084 | 0.0110 | 63% |
| Cr–Se | 2.529 | 2 | 0.0026 | 0.0029 | 0.0042 | 0.0058 | 0.0084 | 0.0110 | 64% |
| Cr–Se | 2.571 | 1 | 0.0027 | 0.0031 | 0.0045 | 0.0062 | 0.0090 | 0.0118 | 58% |
| Cr–Se | 2.572 | 1 | 0.0027 | 0.0030 | 0.0045 | 0.0062 | 0.0089 | 0.0117 | 58% |
| Cr–Se | 2.573 | 1 | 0.0028 | 0.0033 | 0.0049 | 0.0068 | 0.0098 | 0.0129 | 63% |
| Cr–Se | 2.575 | 1 | 0.0028 | 0.0033 | 0.0049 | 0.0068 | 0.0099 | 0.0130 | 62% |
| Cr–Se | 2.582 | 1 | 0.0026 | 0.0031 | 0.0045 | 0.0063 | 0.0091 | 0.0119 | 54% |
| Cr–Se | 2.584 | 1 | 0.0026 | 0.0031 | 0.0046 | 0.0063 | 0.0091 | 0.0120 | 54% |
| Cr–Se | 2.587 | 2 | 0.0029 | 0.0035 | 0.0052 | 0.0073 | 0.0106 | 0.0140 | 58% |
| Cr–Se | 2.587 | 1 | 0.0029 | 0.0035 | 0.0052 | 0.0074 | 0.0107 | 0.0141 | 58% |
| Cr–Se | 2.589 | 1 | 0.0029 | 0.0035 | 0.0053 | 0.0074 | 0.0107 | 0.0141 | 58% |
| Cr–Se | 2.598 | 1 | 0.0029 | 0.0036 | 0.0054 | 0.0077 | 0.0111 | 0.0147 | 51% |
| Cr–Se | 2.598 | 1 | 0.0029 | 0.0035 | 0.0054 | 0.0076 | 0.0111 | 0.0146 | 51% |
| Cr–Se | 2.599 | 1 | 0.0029 | 0.0036 | 0.0055 | 0.0077 | 0.0112 | 0.0147 | 51% |
| Cr–Se | 2.600 | 1 | 0.0029 | 0.0036 | 0.0055 | 0.0077 | 0.0112 | 0.0148 | 51% |
| Cr–Se | 2.646 | 1 | 0.0033 | 0.0042 | 0.0067 | 0.0095 | 0.0139 | 0.0183 | 42% |
| Cr–Se | 2.646 | 1 | 0.0032 | 0.0042 | 0.0067 | 0.0095 | 0.0138 | 0.0183 | 42% |
| Cr–Se | 2.674 | 1 | 0.0034 | 0.0044 | 0.0071 | 0.0101 | 0.0149 | 0.0196 | 40% |
| Cr–Se | 2.674 | 1 | 0.0034 | 0.0044 | 0.0071 | 0.0101 | 0.0148 | 0.0196 | 40% |
| Cr–Se | 2.675 | 1 | 0.0034 | 0.0044 | 0.0071 | 0.0102 | 0.0149 | 0.0197 | 40% |
| Cr–Se | 2.677 | 1 | 0.0034 | 0.0045 | 0.0072 | 0.0103 | 0.0151 | 0.0199 | 40% |
| Yb–Se | 2.759 | 1 | 0.0019 | 0.0024 | 0.0037 | 0.0053 | 0.0077 | 0.0102 | 68% |
| Yb–Se | 2.760 | 1 | 0.0019 | 0.0024 | 0.0037 | 0.0053 | 0.0078 | 0.0103 | 68% |
| Yb–Se | 2.761 | 1 | 0.0019 | 0.0024 | 0.0037 | 0.0053 | 0.0078 | 0.0103 | 68% |
| Yb–Se | 2.762 | 1 | 0.0019 | 0.0024 | 0.0038 | 0.0053 | 0.0078 | 0.0103 | 68% |
| Yb–Se | 2.831 | 1 | 0.0021 | 0.0029 | 0.0048 | 0.0069 | 0.0102 | 0.0135 | 53% |
| Yb–Se | 2.832 | 1 | 0.0021 | 0.0029 | 0.0048 | 0.0070 | 0.0102 | 0.0135 | 52% |
| Yb–Se | 2.838 | 1 | 0.0020 | 0.0028 | 0.0046 | 0.0065 | 0.0096 | 0.0127 | 54% |
| Yb–Se | 2.840 | 1 | 0.0020 | 0.0028 | 0.0046 | 0.0066 | 0.0097 | 0.0128 | 53% |
| Yb–Se | 2.902 | 1 | 0.0023 | 0.0033 | 0.0055 | 0.0080 | 0.0117 | 0.0155 | 48% |
| Yb–Se | 2.903 | 1 | 0.0023 | 0.0033 | 0.0055 | 0.0079 | 0.0117 | 0.0155 | 48% |
| Yb–Se | 2.904 | 1 | 0.0023 | 0.0033 | 0.0055 | 0.0080 | 0.0118 | 0.0156 | 48% |
| Yb–Se | 2.904 | 1 | 0.0023 | 0.0033 | 0.0055 | 0.0080 | 0.0118 | 0.0156 | 48% |
| Yb–Se | 2.948 | 1 | 0.0025 | 0.0036 | 0.0062 | 0.0090 | 0.0133 | 0.0176 | 46% |
| Yb–Se | 2.948 | 1 | 0.0025 | 0.0036 | 0.0062 | 0.0090 | 0.0132 | 0.0176 | 46% |
| U–Se | 2.951 | 1 | 0.0021 | 0.0030 | 0.0050 | 0.0072 | 0.0106 | 0.0141 | 52% |
| U–Se | 2.952 | 1 | 0.0021 | 0.0030 | 0.0050 | 0.0072 | 0.0106 | 0.0141 | 52% |
| U–Se | 2.952 | 1 | 0.0021 | 0.0030 | 0.0050 | 0.0072 | 0.0107 | 0.0142 | 51% |
| U–Se | 2.953 | 1 | 0.0021 | 0.0030 | 0.0050 | 0.0072 | 0.0107 | 0.0142 | 51% |
| U–Se | 2.958 | 1 | 0.0022 | 0.0032 | 0.0055 | 0.0080 | 0.0118 | 0.0157 | 48% |
| U–Se | 2.960 | 1 | 0.0022 | 0.0033 | 0.0056 | 0.0081 | 0.0119 | 0.0158 | 48% |
| U–Se | 2.961 | 1 | 0.0022 | 0.0033 | 0.0056 | 0.0081 | 0.0119 | 0.0158 | 48% |
| U–Se | 2.964 | 1 | 0.0021 | 0.0031 | 0.0054 | 0.0078 | 0.0114 | 0.0152 | 48% |
| U–Se | 2.964 | 1 | 0.0022 | 0.0033 | 0.0056 | 0.0082 | 0.0121 | 0.0160 | 47% |
| U–Se | 2.965 | 1 | 0.0021 | 0.0032 | 0.0054 | 0.0078 | 0.0115 | 0.0152 | 48% |
| U–Se | 2.967 | 1 | 0.0021 | 0.0032 | 0.0054 | 0.0078 | 0.0116 | 0.0153 | 48% |
| U–Se | 2.968 | 1 | 0.0021 | 0.0032 | 0.0054 | 0.0078 | 0.0116 | 0.0153 | 48% |
| U–Se | 3.008 | 1 | 0.0023 | 0.0035 | 0.0060 | 0.0087 | 0.0129 | 0.0171 | 50% |
| U–Se | 3.009 | 1 | 0.0023 | 0.0035 | 0.0060 | 0.0087 | 0.0129 | 0.0171 | 50% |
| U–Se | 3.039 | 1 | 0.0023 | 0.0036 | 0.0063 | 0.0091 | 0.0135 | 0.0179 | 46% |
| U–Se | 3.039 | 1 | 0.0023 | 0.0036 | 0.0063 | 0.0091 | 0.0135 | 0.0179 | 46% |

Where a shell is narrow, a measurement sees its thermal σ² and the static variance of its lengths added together. By kind, and split at any gap of over 0.2 Å, these are:

| Pair | Contacts in the primitive cell | Mean length (Å) | Static variance (Å²) | Thermal σ² at 20 K (Å²) | At 300 K | Range of lengths (Å) | Range of σ² at 300 K |
| --- | --- | --- | --- | --- | --- | --- | --- |
| Cr–Se | 24 | 2.596 | 0.0021 | 0.0029 | 0.0076 | 2.528 to 2.677 | 0.0058 to 0.0103 |
| Yb–Se | 14 | 2.849 | 0.0045 | 0.0021 | 0.0070 | 2.759 to 2.948 | 0.0053 to 0.0090 |
| U–Se | 16 | 2.976 | 0.0009 | 0.0022 | 0.0080 | 2.951 to 3.039 | 0.0072 to 0.0091 |

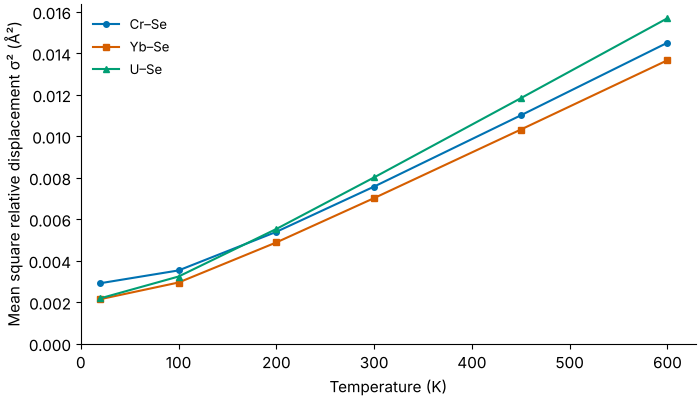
The mean σ² of each kind of near contact in F3. A stiff bond has a small value that rises slowly.

#### Pair distribution

Every pair within 13.5 Å adds a Gaussian of variance σ² at its distance. With ρᵢⱼ(r) the pairs of two elements per Å and per atom, each counted from both of its atoms, ρ the atoms per Å³ and w an element's weight, G(r) = Σ wᵢ·wⱼ·ρᵢⱼ(r)/(⟨w⟩²·r) − 4πr·ρ. Here ρ = 1/22.254. For X-rays w is taken as the atomic number, and for neutrons it is the natural element's scattering length in pymatgen's table. At 300 K, in 1/Å²:

| r (Å) | X-rays | neutrons |
| --- | --- | --- |
| 1.20 | −0.68 | −0.68 |
| 1.30 | −0.73 | −0.73 |
| 1.40 | −0.79 | −0.79 |
| 1.50 | −0.85 | −0.85 |
| 1.60 | −0.90 | −0.90 |
| 1.70 | −0.96 | −0.96 |
| 1.80 | −1.02 | −1.02 |
| 1.90 | −1.07 | −1.07 |
| 2.00 | −1.13 | −1.13 |
| 2.10 | −1.19 | −1.19 |
| 2.20 | −1.24 | −1.24 |
| 2.30 | −1.29 | −1.29 |
| 2.40 | −1.13 | −1.11 |
| 2.50 | −0.17 | −0.10 |
| 2.60 | 0.45 | 0.58 |
| 2.70 | 0.56 | 0.86 |
| 2.80 | 1.78 | 2.08 |
| 2.90 | 3.64 | 2.97 |
| 3.00 | 3.19 | 1.97 |
| 3.10 | 0.06 | −0.47 |
| 3.20 | −1.32 | −1.27 |
| 3.30 | −1.02 | −0.50 |
| 3.40 | −0.35 | 0.64 |
| 3.50 | −0.20 | 0.93 |
| 3.60 | −0.65 | 0.15 |
| 3.70 | −0.43 | −0.02 |
| 3.80 | 1.32 | 1.45 |
| 3.90 | 2.09 | 2.05 |
| 4.00 | 0.65 | 0.50 |
| 4.10 | −0.50 | −0.76 |
| 4.20 | −0.75 | −1.06 |
| 4.30 | −0.81 | −1.20 |
| 4.40 | −1.16 | −1.53 |
| 4.50 | −1.17 | −1.49 |
| 4.60 | −0.21 | −0.69 |
| 4.70 | 1.08 | 0.34 |
| 4.80 | 1.84 | 0.93 |
| 4.90 | 1.53 | 0.76 |
| 5.00 | 0.32 | 0.23 |
| 5.10 | −0.66 | −0.17 |
| 5.20 | −1.38 | −0.88 |
| 5.30 | −1.84 | −1.57 |
| 5.40 | −1.22 | −1.03 |
| 5.50 | 0.14 | 0.34 |
| 5.60 | 0.49 | 0.58 |
| 5.70 | −0.32 | −0.34 |
| 5.80 | −0.70 | −0.86 |
| 5.90 | −0.31 | −0.50 |
| 6.00 | 0.40 | 0.39 |
| 6.10 | 1.42 | 1.40 |
| 6.20 | 2.32 | 1.94 |
| 6.30 | 1.95 | 1.64 |
| 6.40 | 1.03 | 1.46 |
| 6.50 | 0.50 | 1.53 |
| 6.60 | −0.30 | 0.75 |
| 6.70 | −1.17 | −0.32 |
| 6.80 | −1.56 | −0.93 |
| 6.90 | −1.44 | −1.11 |
| 7.00 | −1.16 | −1.15 |
| 7.10 | −0.44 | −0.81 |
| 7.20 | 0.71 | 0.05 |
| 7.30 | 0.79 | 0.18 |
| 7.40 | −0.60 | −0.86 |
| 7.50 | −1.82 | −1.80 |
| 7.60 | −1.53 | −1.56 |
| 7.70 | −0.28 | −0.46 |
| 7.80 | 0.25 | 0.02 |
| 7.90 | −0.14 | −0.36 |
| 8.00 | −0.48 | −0.58 |

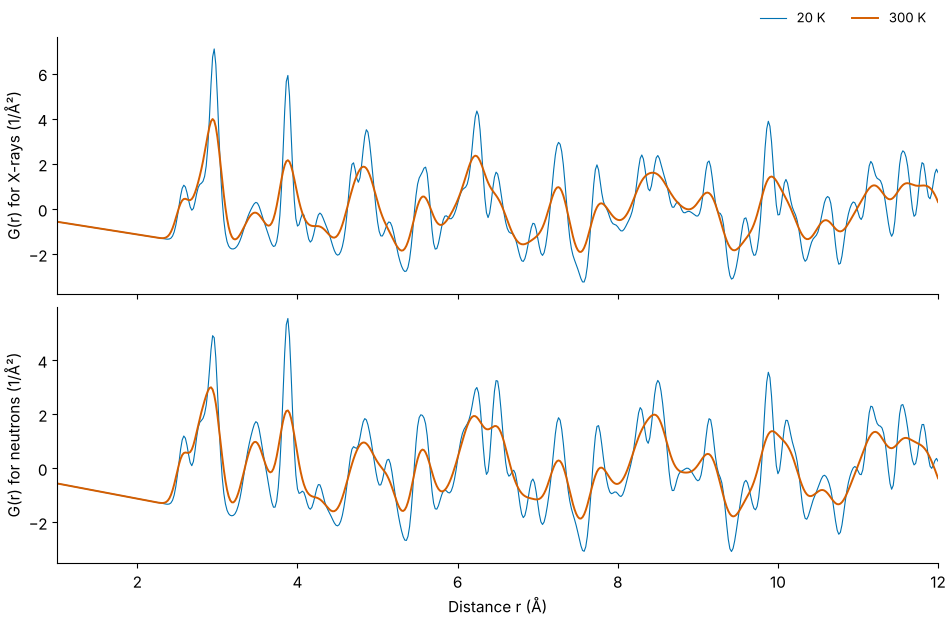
The reduced pair distribution function of F3 at 20 and 300 K, weighted for X-rays and for neutrons. The peaks' widths come from harmonic vibration alone, with no instrument's blur.

#### Kinetic energies and isotopes

An atom's kinetic energy K is half of its share of every mode's energy, and its mean force constant is its mass times its mean square angular frequency. K exceeds the classical 3kT/2 by an amount that, when hot, goes as the force constant over the mass, so among one element's sites the stiffest draws the heavy isotopes most. Modes too soft to count elsewhere are given their classical energy here. For a nominal isotope one unit heavier than the element's mean mass m, whether or not it has one, ln β = (K/kT − 3/2)/(m + 1), to first order in the mass. For the first site below at 300 K that is (41.272/25.852 − 1.5)/(52.00 + 1) = 1.82×10⁻³. Between two phases at equilibrium the difference of their 1000 ln β is the vibrational part of the fractionation, per thousand. In the heaviest elements the nucleus's size matters more.

| Element | Atoms | Nearest neighbour (Å) | K at 20 K (meV) | K at 300 K | K at 600 K | Force constant (N/m) | 1000 ln β at 300 K | At 600 K |
| --- | --- | --- | --- | --- | --- | --- | --- | --- |
| Cr | 1 | 2.571 | 16.508 | 41.272 | 78.818 | 104 | 1.82 | 0.46 |
| Cr | 1 | 2.572 | 16.474 | 41.262 | 78.812 | 104 | 1.81 | 0.46 |
| Cr | 1 | 2.528 | 17.045 | 41.443 | 78.905 | 112 | 1.94 | 0.49 |
| Cr | 1 | 2.529 | 17.038 | 41.442 | 78.905 | 112 | 1.94 | 0.49 |
| Se | 1 | 2.582 | 13.942 | 40.570 | 78.460 | 113 | 0.87 | 0.22 |
| Se | 1 | 2.584 | 13.957 | 40.574 | 78.462 | 114 | 0.87 | 0.22 |
| Se | 1 | 2.529 | 13.341 | 40.461 | 78.405 | 107 | 0.81 | 0.21 |
| Se | 1 | 2.528 | 13.378 | 40.470 | 78.410 | 107 | 0.82 | 0.21 |
| Se | 1 | 2.571 | 12.582 | 40.262 | 78.304 | 94 | 0.72 | 0.18 |
| Se | 1 | 2.572 | 12.625 | 40.274 | 78.310 | 95 | 0.72 | 0.18 |
| Se | 1 | 2.575 | 13.379 | 40.430 | 78.389 | 105 | 0.80 | 0.20 |
| Se | 1 | 2.573 | 13.380 | 40.430 | 78.389 | 105 | 0.80 | 0.20 |
| Se | 1 | 2.674 | 12.273 | 40.134 | 78.238 | 86 | 0.66 | 0.16 |
| Se | 1 | 2.674 | 12.277 | 40.135 | 78.238 | 86 | 0.66 | 0.17 |
| Se | 1 | 2.903 | 13.251 | 40.342 | 78.343 | 99 | 0.76 | 0.19 |
| Se | 1 | 2.902 | 13.249 | 40.341 | 78.343 | 99 | 0.76 | 0.19 |
| Yb | 1 | 2.759 | 9.323 | 39.646 | 77.992 | 120 | 0.19 | 0.05 |
| Yb | 1 | 2.761 | 9.325 | 39.646 | 77.992 | 120 | 0.19 | 0.05 |
| U | 1 | 2.951 | 7.432 | 39.315 | 77.826 | 102 | not calculated | not calculated |
| U | 1 | 2.952 | 7.459 | 39.319 | 77.828 | 103 | not calculated | not calculated |

### Limits

The motion is harmonic, so the peaks are symmetric. These values have no error bar of their own. As relaxed in the potential, F3 has only the symmetry P1 within the tolerance used, so tensors' entries that DFT's P2_1/m forbids, and small differences between its equal sites, shouldn't be trusted. This potential isn't exactly invariant under rotation, so that need not be a real distortion. The potential has no spins, so magnetic order, its heat capacity and its coupling to the lattice are left out. No separate long-range electric term is added to the phonons, so the splitting of longitudinal from transverse optical modes is missing at Γ and rough near it.
